# Simulated properties of Co3Mo5F26, polymorph F1 (part 1 of 3)

The nominal charges in Co3Mo5F26 are Co +2, Mo +4 and F -1. A structure search gave the polymorphs and their orderings their names. “The learned potential” is the interatomic potential of that search. PET-MAD and PET-OMat are open learned potentials, and are named wherever they're used. Our DFT code, like VASP, is a plane-wave DFT code. These logs supplement a report on the compound, whose other calculations supply the inputs that aren't derived here.

F1-1, one ordering of polymorph F1, as relaxed in r²SCAN+rVV10 with no U, in fractional coordinates:
P-1; a 5.042, b 7.422, c 12.118, α 105.5, β 92.6, γ 91.8
Co 2i 0.526 0.644 0.729
Co 1b 0.000 0.000 0.500
Mo 2i 0.526 0.152 0.734
Mo 1g 0.000 0.500 0.500
Mo 2i 0.952 0.228 0.041
F 2i 0.354 0.669 0.884
F 2i 0.235 0.264 0.810
F 2i 0.140 0.230 0.188
F 2i 0.270 0.816 0.109
F 2i 0.324 0.607 0.274
F 2i 0.808 0.481 0.348
F 2i 0.665 0.877 0.418
F 2i 0.830 0.030 0.652
F 2i 0.144 0.748 0.507
F 2i 0.205 0.034 0.960
F 2i 0.398 0.901 0.736
F 2i 0.189 0.422 0.039
F 2i 0.306 0.385 0.423
Co has 6 F at 1.97–2.07 Å; Mo has 6 F at 1.84–2.07 Å.
By those neighbours, no two Co share an anion; the Mo polyhedra share corners and edges with one another and form isolated groups. All the bonds between cations and anions together form a three-dimensional network.

A calculation below may use another cell or other axes, or relax the structure again.

## Magnetism of Co3Mo5F26, polymorph F1

The report has this polymorph's magnetic study, which fixed its Hubbard U as follows.

Our DFT code, linear response in r²SCAN+U, polymorph F1, in a first state, with U in = Co 4.0 eV, Mo 4.0 eV, cell repeated 2×1×1
Crystal: 68 atoms, lattice volume = 873.340 Å³
Co (atom 26 and its equivalents): n₀ = 7.1464, χ₀ = -0.0336 eV⁻¹, χ = -0.0296 eV⁻¹, U = 4.043 eV
Co (atom 27 and its equivalents): n₀ = 7.1455, χ₀ = -0.0334 eV⁻¹, χ = -0.0294 eV⁻¹, U = 4.007 eV
Mo (atom 29 and its equivalents): n₀ = 3.6780, χ₀ = -0.2371 eV⁻¹, χ = -0.1422 eV⁻¹, U = 2.815 eV
Mo (atom 30 and its equivalents): n₀ = 3.6658, χ₀ = -0.2343 eV⁻¹, χ = -0.1423 eV⁻¹, U = 2.758 eV
Mo (atom 32 and its equivalents): n₀ = 3.6815, χ₀ = -0.2391 eV⁻¹, χ = -0.1409 eV⁻¹, U = 2.914 eV

Our DFT code, linear response in r²SCAN+U, polymorph F1, in the lowest state of that study, with U in = Co 4.03 eV, Mo 2.84 eV, cell repeated 2×1×1
Crystal: 68 atoms, lattice volume = 873.340 Å³
Co (atom 26 and its equivalents): n₀ = 7.1424, χ₀ = -0.0340 eV⁻¹, χ = -0.0298 eV⁻¹, U = 4.112 eV
Co (atom 27 and its equivalents): n₀ = 7.1417, χ₀ = -0.0335 eV⁻¹, χ = -0.0295 eV⁻¹, U = 4.075 eV
Mo (atom 29 and its equivalents): n₀ = 3.7209, χ₀ = -0.2466 eV⁻¹, χ = -0.1458 eV⁻¹, U = 2.804 eV
Mo (atom 30 and its equivalents): n₀ = 3.7124, χ₀ = -0.2449 eV⁻¹, χ = -0.1461 eV⁻¹, U = 2.760 eV
Mo (atom 32 and its equivalents): n₀ = 3.7236, χ₀ = -0.2487 eV⁻¹, χ = -0.1444 eV⁻¹, U = 2.904 eV

U by element, polymorph F1. The U used comes from the state before the last search, as the mean over that element's sites, and the last column is how far it moves when recalculated in that search's lowest state
element  U used (eV)  from             change (eV)
Co       4.03         linear response  0.07
Mo       2.84         linear response  0.0

## The Hubbard U of Co3Mo5F26, polymorph F1

Semilocal functionals spread the electrons of a partly filled d or f shell too far, because each electron partly repels itself. DFT+U adds a penalty on fractional occupations of that shell, and its strength U has to come from somewhere. Here it is calculated in two ways, in VASP 6.6.1 with r²SCAN.

The structure is state F1-1 of polymorph F1. These are its lattice vectors in Å, and its atoms with their fractional coordinates:

```
   5.0420   -0.0002    0.0021
  -0.2329    7.4182   -0.0001
  -0.5507   -3.2662   11.6560
1 F 0.3535 0.6688 0.8841
2 F 0.2350 0.2635 0.8097
3 F 0.1400 0.2298 0.1883
4 F 0.2695 0.8163 0.1095
5 F 0.7305 0.1837 0.8905
6 F 0.8600 0.7702 0.8117
7 F 0.3244 0.6075 0.2739
8 F 0.8084 0.4806 0.3480
9 F 0.6652 0.8773 0.4178
10 F 0.8301 0.0303 0.6521
11 F 0.1443 0.7484 0.5072
12 F 0.7650 0.7365 0.1903
13 F 0.1916 0.5194 0.6520
14 F 0.2052 0.0338 0.9605
15 F 0.8557 0.2516 0.4928
16 F 0.7948 0.9662 0.0395
17 F 0.3977 0.9013 0.7358
18 F 0.1895 0.4218 0.0393
19 F 0.6756 0.3925 0.7261
20 F 0.3057 0.3847 0.4227
21 F 0.1699 0.9697 0.3479
22 F 0.3348 0.1227 0.5822
23 F 0.8105 0.5782 0.9607
24 F 0.6023 0.0987 0.2642
25 F 0.6465 0.3312 0.1159
26 F 0.6943 0.6153 0.5773
27 Co 0.5262 0.6442 0.7291
28 Co 0.0000 0.0000 0.5000
29 Co 0.4738 0.3558 0.2709
30 Mo 0.5257 0.1517 0.7338
31 Mo 0.0000 0.5000 0.5000
32 Mo 0.4743 0.8483 0.2662
33 Mo 0.9523 0.2283 0.0406
34 Mo 0.0477 0.7717 0.9594
```

### The U that matches a hybrid functional

A hybrid functional removes part of the same self-interaction error as a U does, with no parameter for each element. So one way to fix U is to ask at which value r²SCAN+U leaves the same moment on the open shell as HSE06 does. That moment measures how far the shell's electrons are shared with its neighbours. All these runs have the cell of 34 atoms, a 3×2×1 k-mesh and a cutoff of 500 eV, so that they can be compared directly. The U has Dudarev's form, in which it stands for U − J, and is the same on every open shell. Every run starts from the orbitals at U = 4 eV, directly or through its neighbours in U, and is restarted if it doesn't settle, sometimes from free atoms. The inputs shown are excerpts, and the cycles shown are the last start's last. HSE06 has PRECFOCK = Fast. In the tables of moments, ion 27 is Co, ion 28 is Co, ion 29 is Co, ion 30 is Mo, ion 31 is Mo, ion 32 is Mo, ion 33 is Mo, ion 34 is Mo.

#### r²SCAN+U at U = 0 eV

```
DAV:  25    -0.344595734035E+03    0.97048E-04   -0.62882E-05  1842   0.114E-01    0.144E-01
DAV:  26    -0.344595735162E+03   -0.11268E-05   -0.72841E-05  2067   0.903E-02
   1 F= -.34459574E+03 E0= -.34459556E+03  d E =-.354084E-03  mag=    18.9980

 magnetization (x)
# of ion       s       p       d       f       tot
   27        0.009   0.008   2.708   0.000   2.725
   28        0.008   0.008   2.710   0.000   2.726
   29        0.009   0.008   2.708   0.000   2.725
   30        0.006  -0.004   1.522   0.003   1.527
   31        0.007  -0.003   1.553   0.003   1.559
   32        0.006  -0.004   1.522   0.003   1.527
   33        0.006  -0.005   1.564   0.002   1.568
   34        0.006  -0.005   1.564   0.002   1.568
```

| Spin | Highest filled level (eV) | Lowest empty level (eV) |
| --- | --- | --- |
| 1 | 2.9291 | 3.0280 |
| 2 | 2.4081 | 3.9897 |

The gap is 3.0280 − (2.9291) = 0.0989 eV.

#### r²SCAN+U at U = 2 eV

```
DAV:  44    -0.336554523499E+03    0.18366E-03   -0.38884E-04  3048   0.245E-01    0.884E-02
DAV:  45    -0.336554527612E+03   -0.41135E-05   -0.11708E-04  2454   0.870E-02
   1 F= -.33655453E+03 E0= -.33655453E+03  d E =-.160148E-16  mag=    19.0000

 magnetization (x)
# of ion       s       p       d       f       tot
   27        0.009   0.009   2.742   0.000   2.760
   28        0.008   0.008   2.744   0.000   2.761
   29        0.009   0.009   2.742   0.000   2.760
   30        0.006  -0.004   1.574   0.003   1.579
   31        0.007  -0.003   1.582   0.003   1.589
   32        0.006  -0.004   1.574   0.003   1.579
   33        0.007  -0.005   1.572   0.002   1.576
   34        0.007  -0.005   1.572   0.002   1.576
```

| Spin | Highest filled level (eV) | Lowest empty level (eV) |
| --- | --- | --- |
| 1 | 2.4156 | 3.2251 |
| 2 | 1.9436 | 4.2699 |

The gap is 3.2251 − (2.4156) = 0.8095 eV.

#### r²SCAN+U at U = 4 eV

```
ENCUT = 500
LASPH = True
LMAXMIX = 6
EDIFF = 3.4e-05
ISMEAR = 0
SIGMA = 0.03
ISPIN = 2
LDAU = True
LDAUTYPE = 2
LDAUL = -1 2 2
LDAUU = 0 4 4
LDAUJ = 0 0 0
METAGGA = R2SCAN
ISTART = 0
ICHARG = 2
```

```
DAV:  60    -0.328980799627E+03   -0.19112E-03   -0.53823E-04  2859   0.657E-01    0.224E-01
DAV:  61    -0.328980790010E+03    0.96172E-05   -0.12173E-04  2418   0.281E-01
   1 F= -.32898079E+03 E0= -.32898079E+03  d E =-.989060E-78  mag=    18.9996

 magnetization (x)
# of ion       s       p       d       f       tot
   27        0.009   0.009   2.769   0.000   2.787
   28        0.008   0.009   2.770   0.000   2.788
   29        0.009   0.009   2.769   0.000   2.787
   30        0.006  -0.004   1.602   0.003   1.608
   31        0.007  -0.003   1.608   0.003   1.615
   32        0.006  -0.004   1.602   0.003   1.608
   33        0.007  -0.004   1.599   0.002   1.604
   34        0.007  -0.004   1.599   0.002   1.604
```

| Spin | Highest filled level (eV) | Lowest empty level (eV) |
| --- | --- | --- |
| 1 | 1.8549 | 3.5716 |
| 2 | 1.4433 | 4.6678 |

The gap is 3.5716 − (1.8549) = 1.7167 eV.

#### r²SCAN+U at U = 6 eV

```
DAV:  23    -0.321830083473E+03    0.88556E-04   -0.31618E-05  1842   0.896E-02    0.513E-02
DAV:  24    -0.321830101585E+03   -0.18112E-04   -0.12991E-05  1743   0.662E-02
   1 F= -.32183010E+03 E0= -.32183010E+03  d E =-.232604E-25  mag=    19.0000

 magnetization (x)
# of ion       s       p       d       f       tot
   27        0.009   0.009   2.790   0.000   2.809
   28        0.008   0.009   2.792   0.000   2.809
   29        0.009   0.009   2.790   0.000   2.809
   30        0.007  -0.003   1.627   0.003   1.633
   31        0.007  -0.003   1.631   0.003   1.639
   32        0.007  -0.003   1.627   0.003   1.633
   33        0.007  -0.004   1.625   0.003   1.631
   34        0.007  -0.004   1.625   0.003   1.631
```

| Spin | Highest filled level (eV) | Lowest empty level (eV) |
| --- | --- | --- |
| 1 | 1.3468 | 3.9640 |
| 2 | 0.8644 | 5.1030 |

The gap is 3.9640 − (1.3468) = 2.6172 eV.

#### r²SCAN+U at U = 8 eV

```
DAV:  13    -0.315045672451E+03   -0.15762E-03   -0.33187E-04  3030   0.208E-01    0.472E-02
DAV:  14    -0.315045697056E+03   -0.24605E-04   -0.61808E-05  2166   0.112E-01
   1 F= -.31504570E+03 E0= -.31504570E+03  d E =-.232886E-23  mag=    19.0000

 magnetization (x)
# of ion       s       p       d       f       tot
   27        0.009   0.010   2.808   0.000   2.826
   28        0.008   0.009   2.809   0.000   2.827
   29        0.009   0.010   2.808   0.000   2.826
   30        0.007  -0.003   1.649   0.003   1.656
   31        0.007  -0.002   1.653   0.003   1.661
   32        0.007  -0.003   1.649   0.003   1.656
   33        0.007  -0.004   1.648   0.003   1.654
   34        0.007  -0.004   1.648   0.003   1.654
```

| Spin | Highest filled level (eV) | Lowest empty level (eV) |
| --- | --- | --- |
| 1 | 0.8954 | 4.3869 |
| 2 | 0.3514 | 5.5590 |

The gap is 4.3869 − (0.8954) = 3.4915 eV.

#### r²SCAN+U at U = 10 eV

```
DAV:  17    -0.308618904919E+03   -0.15505E-03   -0.13590E-04  2319   0.160E-01    0.403E-02
DAV:  18    -0.308618935563E+03   -0.30644E-04   -0.12968E-04  2760   0.732E-02
   1 F= -.30861894E+03 E0= -.30861894E+03  d E =-.172235E-26  mag=    19.0000

 magnetization (x)
# of ion       s       p       d       f       tot
   27        0.009   0.010   2.822   0.000   2.841
   28        0.008   0.009   2.823   0.000   2.842
   29        0.009   0.010   2.822   0.000   2.841
   30        0.007  -0.003   1.670   0.003   1.676
   31        0.007  -0.002   1.672   0.003   1.680
   32        0.007  -0.003   1.670   0.003   1.676
   33        0.007  -0.004   1.669   0.003   1.675
   34        0.007  -0.004   1.669   0.003   1.675
```

| Spin | Highest filled level (eV) | Lowest empty level (eV) |
| --- | --- | --- |
| 1 | 0.5333 | 4.8364 |
| 2 | -0.0938 | 6.0290 |

The gap is 4.8364 − (0.5333) = 4.3031 eV.

#### HSE06

```
ENCUT = 500
LASPH = True
LMAXMIX = 6
EDIFF = 0.000136
ISMEAR = 0
SIGMA = 0.03
ISPIN = 2
GGA = PE
LHFCALC = True
HFSCREEN = 0.20787
PRECFOCK = Fast
ISTART = 1
ICHARG = 0
```

```
DAV:  62    -0.265224051596E+03   -0.13932E-03   -0.60130E-05  1932   0.155E-01    0.986E-02
DAV:  63    -0.265224187138E+03   -0.13554E-03   -0.89040E-05  1872   0.154E-01
   1 F= -.26522419E+03 E0= -.26522419E+03  d E =-.434529E-44  mag=    19.0000

 magnetization (x)
# of ion       s       p       d       f       tot
   27        0.007   0.008   2.749   0.000   2.764
   28        0.007   0.007   2.751   0.000   2.765
   29        0.007   0.008   2.749   0.000   2.764
   30        0.006  -0.002   1.559   0.002   1.564
   31        0.006  -0.002   1.566   0.002   1.573
   32        0.006  -0.002   1.559   0.002   1.564
   33        0.006  -0.003   1.557   0.002   1.562
   34        0.006  -0.003   1.557   0.002   1.562
```

| Spin | Highest filled level (eV) | Lowest empty level (eV) |
| --- | --- | --- |
| 1 | 1.8906 | 3.4341 |
| 2 | 0.9701 | 4.3675 |

The gap is 3.4341 − (1.8906) = 1.5435 eV.

#### Matching

The gap matches HSE06's at U = 2 + 2 × (1.5435 − 0.8095) / (1.7167 − 0.8095) = 3.62 eV. Between those runs, 0.1 eV of gap is worth 0.22 eV of U.

The gap reaches half of HSE06's at U = 0 + 2 × (0.7718 − 0.0989) / (0.8095 − 0.0989) = 1.89 eV.

Co's mean moment is 2.7497 μB in HSE06, and 2.7427 and 2.7693 at U = 2 and 4 eV. So U = 2 + 2 × (2.7497 − 2.7427) / (2.7693 − 2.7427) = 2.53 eV. Atom by atom the same working gives 2.52, 2.54, 2.52, and those that match have a standard deviation of 0.01 eV. The moment changes by 0.0133 μB per eV there, so its last printed digit is worth 0.08 eV. In quadrature these give ± 0.08 eV, which is numerical only.

Mo's mean moment is 1.5596 μB in HSE06, and 1.5450 and 1.5748 at U = 0 and 2 eV. So U = 0 + 2 × (1.5596 − 1.5450) / (1.5748 − 1.5450) = 0.98 eV. Atom by atom the same working gives 1.42, 0.90, 1.42, none, none, and those that match have a standard deviation of 0.25 eV. The moment changes by 0.0149 μB per eV there, so its last printed digit is worth 0.07 eV. In quadrature these give ± 0.26 eV, which is numerical only.

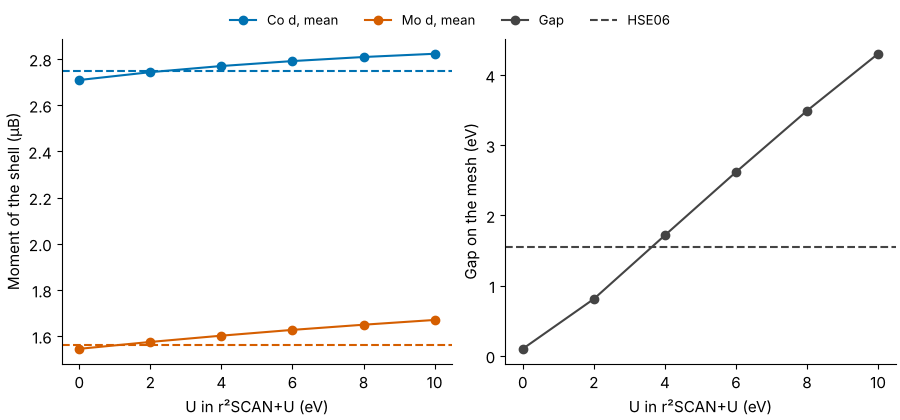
The open shell's moment (left) and the gap (right) in r²SCAN+U against U. The dashed lines are HSE06's values on the same cell and k-mesh.

### Linear response

The exact energy is straight between whole numbers of electrons, and a semilocal functional's is curved. DFT+U assumes that the same should hold for one shell. Linear response measures that curvature. The levels of one atom's shell are lowered by a small amount α, and the shell's electrons N are counted. With the density held the answer is χ₀ = dN/dα, which comes from the orbitals mixing anew, and in a metal also from their refilling. Once the density is self-consistent it is χ, which the electrons' repulsion has made smaller. Then U = 1/χ − 1/χ₀. In VASP the shift is LDAUTYPE = 3, whose LDAUU and LDAUJ lower the two spins' levels. It can't be joined with a U, so the state that answers is plain r²SCAN's. A meta-GGA's potential depends on the kinetic-energy density too, so that is held along with the density. The occupation matrices are held with them, which is why the bare count is read from the table of charges. Only the shifted atom's own answer is inverted, and not the matrix over all sites.

#### Co (atom 27), in a cell of 34 atoms

The cell is the primitive one, which puts the shifted atom's nearest image 5.04 Å away, and the k-mesh is 3×2×2. The shifted atom is made a species of its own, so these outputs number the ions anew, with it as ion 1. Of the other Co, ion 33 lies 4.95 Å from it, ion 34 lies 5.38 Å from it.

The main lines of the ground state's input and its cycles, both from its last start if it needed several, the shell's occupation matrix for each spin, and the charges and moments:

```
ENCUT = 500
LASPH = True
LMAXMIX = 6
EDIFF = 6.800000000000001e-07
ISMEAR = 0
SIGMA = 0.03
ISPIN = 2
METAGGA = R2SCAN
LDAU = True
LDAUTYPE = 3
LDAUL = 2 -1 -1 2
LDAUU = 0 0 0 0
LDAUJ = 0 0 0 0
ISTART = 0
ICHARG = 2
```

```
       N       E                     dE             d eps       ncg     rms          rms(c)
DAV:   1     0.499919165838E+04    0.49992E+04   -0.17199E+05 12480   0.239E+03
DAV:   2     0.288212026209E+03   -0.47110E+04   -0.44171E+04 10630   0.117E+03
DAV:   3    -0.466372349946E+03   -0.75458E+03   -0.73209E+03 12235   0.510E+02
DAV:   4    -0.522115684675E+03   -0.55743E+02   -0.52543E+02 12460   0.134E+02
DAV:   5    -0.527304074632E+03   -0.51884E+01   -0.47145E+01 11660   0.310E+01
DAV:   6    -0.528371615963E+03   -0.10675E+01   -0.10032E+01 12430   0.122E+01    0.554E+01
DAV:   7    -0.382291208077E+03    0.14608E+03   -0.11838E+02 10840   0.169E+02    0.804E+01
DAV:   8    -0.348150274749E+03    0.34141E+02   -0.33021E+01 11770   0.137E+02    0.297E+01
DAV:   9    -0.347141153106E+03    0.10091E+01   -0.29764E+01 12190   0.362E+01    0.413E+01
DAV:  10    -0.341193473372E+03    0.59477E+01   -0.12762E+01 12150   0.433E+01    0.201E+01
DAV:  11    -0.342927870667E+03   -0.17344E+01   -0.47342E+00 11940   0.163E+01    0.275E+01
DAV:  12    -0.342195935081E+03    0.73194E+00   -0.41485E+00 11390   0.113E+01    0.201E+01
DAV:  13    -0.342179327692E+03    0.16607E-01   -0.24029E+00 11210   0.895E+00    0.137E+01
DAV:  14    -0.342719613826E+03   -0.54029E+00   -0.27890E-01 11640   0.439E+00    0.128E+01
DAV:  15    -0.343316759156E+03   -0.59715E+00   -0.17794E-01 11710   0.653E+00    0.111E+01
DAV:  16    -0.343643706048E+03   -0.32695E+00   -0.20391E+00 11490   0.236E+01    0.744E+00
DAV:  17    -0.344058610302E+03   -0.41490E+00   -0.76862E-01 12370   0.915E+00    0.539E+00
DAV:  18    -0.344403967758E+03   -0.34536E+00   -0.19010E-01 11740   0.611E+00    0.358E+00
DAV:  19    -0.344484189637E+03   -0.80222E-01   -0.94295E-02 12050   0.443E+00    0.233E+00
DAV:  20    -0.344500619321E+03   -0.16430E-01   -0.51868E-02 12170   0.399E+00    0.164E+00
DAV:  21    -0.344508916139E+03   -0.82968E-02   -0.13868E-02 11950   0.189E+00    0.146E+00
DAV:  22    -0.344515308976E+03   -0.63928E-02   -0.90100E-03 11880   0.245E+00    0.132E+00
DAV:  23    -0.344511498374E+03    0.38106E-02   -0.27937E-03 11960   0.596E-01    0.133E+00
DAV:  24    -0.344494322492E+03    0.17176E-01   -0.72345E-03 11600   0.218E+00    0.143E+00
DAV:  25    -0.344478651712E+03    0.15671E-01   -0.14400E-02 11990   0.260E+00    0.155E+00
DAV:  26    -0.344493312210E+03   -0.14660E-01   -0.31725E-03 10410   0.367E-01    0.155E+00
DAV:  27    -0.344490811151E+03    0.25011E-02   -0.46579E-03 12120   0.176E+00    0.136E+00
DAV:  28    -0.344445649600E+03    0.45162E-01   -0.25130E-02 11180   0.370E+00    0.137E+00
DAV:  29    -0.344470202378E+03   -0.24553E-01   -0.10483E-02 11940   0.177E+00    0.123E+00
DAV:  30    -0.344469727255E+03    0.47512E-03   -0.10773E-03 11930   0.367E-01    0.120E+00
DAV:  31    -0.344467455762E+03    0.22715E-02   -0.12368E-03 11950   0.737E-01    0.116E+00
DAV:  32    -0.344469433883E+03   -0.19781E-02   -0.73660E-04 11720   0.573E-01    0.112E+00
DAV:  33    -0.344459757421E+03    0.96765E-02   -0.47670E-03 11600   0.177E+00    0.121E+00
DAV:  34    -0.344447259040E+03    0.12498E-01   -0.11570E-02 11850   0.215E+00    0.129E+00
DAV:  35    -0.344452219005E+03   -0.49600E-02   -0.65480E-03 11520   0.136E+00    0.128E+00
DAV:  36    -0.344451278424E+03    0.94058E-03   -0.36759E-03 12020   0.132E+00    0.117E+00
DAV:  37    -0.344445685305E+03    0.55931E-02   -0.56263E-03 12110   0.173E+00    0.104E+00
DAV:  38    -0.344444560526E+03    0.11248E-02   -0.50586E-03 12030   0.186E+00    0.833E-01
DAV:  39    -0.344442221630E+03    0.23389E-02   -0.62034E-03 11950   0.183E+00    0.721E-01
DAV:  40    -0.344442772378E+03   -0.55075E-03   -0.12592E-03 11600   0.425E-01    0.689E-01
DAV:  41    -0.344442683312E+03    0.89067E-04   -0.32006E-04 11910   0.318E-01    0.657E-01
DAV:  42    -0.344442909536E+03   -0.22622E-03   -0.19586E-04 11900   0.318E-01    0.690E-01
DAV:  43    -0.344443136606E+03   -0.22707E-03   -0.11643E-03 12020   0.687E-01    0.725E-01
DAV:  44    -0.344443697560E+03   -0.56095E-03   -0.10619E-03 12090   0.586E-01    0.767E-01
DAV:  45    -0.344442728447E+03    0.96911E-03   -0.71508E-04 12240   0.637E-01    0.727E-01
DAV:  46    -0.344441152565E+03    0.15759E-02   -0.13195E-03 12070   0.913E-01    0.638E-01
DAV:  47    -0.344439766855E+03    0.13857E-02   -0.14367E-03 12200   0.742E-01    0.553E-01
DAV:  48    -0.344438275971E+03    0.14909E-02   -0.21366E-03 12150   0.997E-01    0.440E-01
DAV:  49    -0.344437231735E+03    0.10442E-02   -0.24073E-03 11860   0.970E-01    0.340E-01
DAV:  50    -0.344436764941E+03    0.46679E-03   -0.15097E-03 12030   0.667E-01    0.269E-01
DAV:  51    -0.344436398803E+03    0.36614E-03   -0.13773E-03 12200   0.673E-01    0.205E-01
DAV:  52    -0.344436141887E+03    0.25692E-03   -0.24010E-03 12080   0.994E-01    0.152E-01
DAV:  53    -0.344436181423E+03   -0.39536E-04   -0.38111E-04 12010   0.302E-01    0.133E-01
DAV:  54    -0.344436183116E+03   -0.16927E-05   -0.92437E-05 10750   0.177E-01    0.119E-01
DAV:  55    -0.344436192951E+03   -0.98349E-05   -0.28679E-04 11050   0.341E-01    0.974E-02
DAV:  56    -0.344436226355E+03   -0.33404E-04   -0.73646E-05 11860   0.104E-01    0.905E-02
DAV:  57    -0.344436273581E+03   -0.47226E-04   -0.14935E-03 11750   0.852E-01    0.701E-02
DAV:  58    -0.344436522437E+03   -0.24886E-03   -0.29540E-04 12030   0.140E-01    0.580E-02
DAV:  59    -0.344436546768E+03   -0.24331E-04   -0.13999E-05  8140   0.354E-02    0.561E-02
DAV:  60    -0.344436646819E+03   -0.10005E-03   -0.10650E-04  8600   0.159E-01    0.621E-02
DAV:  61    -0.344436449061E+03    0.19776E-03   -0.21536E-04  9560   0.189E-01    0.546E-02
DAV:  62    -0.344436270689E+03    0.17837E-03   -0.12905E-03 11290   0.304E-01    0.673E-02
DAV:  63    -0.344436371921E+03   -0.10123E-03   -0.62996E-05  9250   0.441E-02    0.606E-02
DAV:  64    -0.344436383383E+03   -0.11461E-04   -0.64237E-06  5560   0.253E-02    0.600E-02
DAV:  65    -0.344436452064E+03   -0.68681E-04   -0.10261E-04  9830   0.149E-01    0.520E-02
DAV:  66    -0.344436480817E+03   -0.28752E-04   -0.80714E-05  9260   0.989E-02    0.500E-02
DAV:  67    -0.344436508757E+03   -0.27940E-04   -0.46167E-04  9540   0.182E-01    0.541E-02
DAV:  68    -0.344436602737E+03   -0.93980E-04   -0.23820E-04 10900   0.176E-01    0.522E-02
DAV:  69    -0.344436668249E+03   -0.65512E-04   -0.27565E-04 11050   0.225E-01    0.473E-02
DAV:  70    -0.344436686851E+03   -0.18602E-04   -0.57663E-04 11310   0.316E-01    0.465E-02
DAV:  71    -0.344436465412E+03    0.22144E-03   -0.13723E-03 11220   0.482E-01    0.566E-02
DAV:  72    -0.344436947235E+03   -0.48182E-03   -0.20277E-04 10540   0.132E-01    0.276E-02
DAV:  73    -0.344436879210E+03    0.68025E-04   -0.34905E-04 11070   0.264E-01    0.291E-02
DAV:  74    -0.344437001525E+03   -0.12232E-03   -0.72522E-05  9640   0.815E-02    0.137E-02
DAV:  75    -0.344437014687E+03   -0.13162E-04   -0.14971E-05  7980   0.634E-02    0.936E-03
DAV:  76    -0.344437018587E+03   -0.39001E-05   -0.89940E-06  7000   0.330E-02    0.448E-03
DAV:  77    -0.344437017732E+03    0.85496E-06   -0.28850E-06  5140   0.236E-02    0.329E-03
DAV:  78    -0.344437019013E+03   -0.12816E-05   -0.27757E-06  4300   0.180E-02    0.204E-03
DAV:  79    -0.344437018102E+03    0.91159E-06   -0.68926E-07  3960   0.142E-02    0.153E-03
DAV:  80    -0.344437018726E+03   -0.62390E-06   -0.12387E-06  4540   0.101E-02
   1 F= -.34443702E+03 E0= -.34443700E+03  d E =-.287883E-04  mag=    19.0000
```

```
spin component  1
  0.9418  0.0070  0.0074  0.0056  0.0089
  0.0070  0.9276 -0.0044  0.0067 -0.0041
  0.0074 -0.0044  0.9358 -0.0098  0.0066
  0.0056  0.0067 -0.0098  0.9499  0.0079
  0.0089 -0.0041  0.0066  0.0079  0.9440
spin component  2
  0.2350 -0.2914 -0.1905 -0.0210  0.0122
 -0.2914  0.6543  0.1081 -0.1393  0.1913
 -0.1905  0.1081  0.5214  0.3040 -0.1953
 -0.0210 -0.1393  0.3040  0.3414 -0.2044
  0.0122  0.1913 -0.1953 -0.2044  0.2375
```

```
 total charge
# of ion       s       p       d       f       tot
    1        2.097   6.179   6.663   0.011  14.950
   33        2.097   6.177   6.656   0.011  14.940
   34        2.097   6.179   6.663   0.011  14.951

 magnetization (x)
# of ion       s       p       d       f       tot
    1        0.009   0.008   2.704   0.000   2.721
   33        0.008   0.008   2.713   0.000   2.729
   34        0.009   0.008   2.704   0.000   2.721
```

The two traces add to 4.6991 + 1.9896 = 6.6887 d electrons. The table of charges is a slightly different projection, and has 6.663. A run with the density held has this input, and a self-consistent one ICHARG = 1 in place of 11:

```
ENCUT = 500
LASPH = True
LMAXMIX = 6
EDIFF = 6.800000000000001e-07
ISMEAR = 0
SIGMA = 0.03
ISPIN = 2
METAGGA = R2SCAN
LDAU = True
LDAUTYPE = 3
LDAUL = 2 -1 -1 2
LDAUU = 0.1 0.0 0.0 0.0
LDAUJ = 0.1 0.0 0.0 0.0
ISTART = 1
ICHARG = 11
```

With the density held, and LDAUU = 0 and LDAUJ = 0, which should give back the ground state:

```
DAV:   5    -0.344437018883E+03   -0.10041E-07   -0.98580E-08  3360   0.477E-03
DAV:   6    -0.344437018891E+03   -0.81782E-08   -0.80647E-08  3360   0.469E-03
   1 F= -.34443702E+03 E0= -.34443700E+03  d E =-.287742E-04  mag=    19.0000

 total charge
# of ion       s       p       d       f       tot
    1        2.097   6.179   6.663   0.011  14.950
   33        2.097   6.177   6.656   0.011  14.940
   34        2.097   6.179   6.663   0.011  14.951

 magnetization (x)
# of ion       s       p       d       f       tot
    1        0.009   0.008   2.704   0.000   2.721
   33        0.008   0.008   2.713   0.000   2.729
   34        0.009   0.008   2.704   0.000   2.721
```

With the density held, and LDAUU = 0.1 and LDAUJ = 0.1:

```
DAV:   5    -0.345106315693E+03   -0.90600E-07   -0.91029E-07  3360   0.120E-02
DAV:   6    -0.345106315757E+03   -0.63868E-07   -0.63573E-07  3360   0.104E-02
   1 F= -.34510632E+03 E0= -.34510630E+03  d E =-.291168E-04  mag=    19.0000

 total charge
# of ion       s       p       d       f       tot
    1        2.097   6.179   6.672   0.011  14.959
   33        2.097   6.177   6.656   0.011  14.940
   34        2.097   6.179   6.663   0.011  14.950

 magnetization (x)
# of ion       s       p       d       f       tot
    1        0.009   0.008   2.701   0.000   2.718
   33        0.008   0.008   2.713   0.000   2.729
   34        0.009   0.008   2.704   0.000   2.721
```

With the density held, and LDAUU = -0.1 and LDAUJ = -0.1:

```
DAV:   5    -0.343768615299E+03   -0.92266E-07   -0.92084E-07  3360   0.114E-02
DAV:   6    -0.343768615363E+03   -0.63636E-07   -0.64011E-07  3360   0.110E-02
   1 F= -.34376862E+03 E0= -.34376860E+03  d E =-.284137E-04  mag=    19.0000

 total charge
# of ion       s       p       d       f       tot
    1        2.097   6.179   6.654   0.011  14.942
   33        2.097   6.177   6.656   0.011  14.940
   34        2.097   6.179   6.663   0.011  14.951

 magnetization (x)
# of ion       s       p       d       f       tot
    1        0.009   0.008   2.707   0.000   2.724
   33        0.008   0.008   2.713   0.000   2.729
   34        0.009   0.008   2.704   0.000   2.721
```

Self-consistent, with LDAUU = 0.1 and LDAUJ = 0.1:

```
DAV:   9    -0.345106071144E+03   -0.38907E-06   -0.52272E-07  4040   0.880E-03    0.210E-03
DAV:  10    -0.345106071380E+03   -0.23602E-06   -0.25720E-07  3790   0.746E-03
   1 F= -.34510607E+03 E0= -.34510606E+03  d E =-.289528E-04  mag=    19.0000

spin component  1
  0.9419  0.0069  0.0074  0.0056  0.0089
  0.0069  0.9279 -0.0043  0.0067 -0.0040
  0.0074 -0.0043  0.9360 -0.0098  0.0066
  0.0056  0.0067 -0.0098  0.9501  0.0078
  0.0089 -0.0040  0.0066  0.0078  0.9442
spin component  2
  0.2359 -0.2917 -0.1906 -0.0209  0.0124
 -0.2917  0.6547  0.1080 -0.1393  0.1914
 -0.1906  0.1080  0.5220  0.3042 -0.1950
 -0.0209 -0.1393  0.3042  0.3422 -0.2041
  0.0124  0.1914 -0.1950 -0.2041  0.2379
```

The traces are 4.7001 + 1.9927 = 6.6928.

Self-consistent, with LDAUU = -0.1 and LDAUJ = -0.1:

```
DAV:   9    -0.343768399932E+03    0.29550E-06   -0.47119E-07  3940   0.867E-03    0.280E-03
DAV:  10    -0.343768399630E+03    0.30262E-06   -0.52472E-07  3780   0.934E-03
   1 F= -.34376840E+03 E0= -.34376839E+03  d E =-.285885E-04  mag=    19.0000

spin component  1
  0.9416  0.0070  0.0074  0.0056  0.0088
  0.0070  0.9272 -0.0045  0.0067 -0.0041
  0.0074 -0.0045  0.9355 -0.0098  0.0067
  0.0056  0.0067 -0.0098  0.9498  0.0079
  0.0088 -0.0041  0.0067  0.0079  0.9437
spin component  2
  0.2340 -0.2911 -0.1904 -0.0211  0.0121
 -0.2911  0.6540  0.1082 -0.1392  0.1912
 -0.1904  0.1082  0.5208  0.3039 -0.1955
 -0.0211 -0.1392  0.3039  0.3407 -0.2047
  0.0121  0.1912 -0.1955 -0.2047  0.2371
```

The traces are 4.6978 + 1.9866 = 6.6844.

With the density held, and LDAUU = 0.05 and LDAUJ = 0.05:

```
DAV:   5    -0.344771556678E+03   -0.44129E-07   -0.43679E-07  3360   0.774E-03
DAV:   6    -0.344771556708E+03   -0.29628E-07   -0.30074E-07  3360   0.884E-03
   1 F= -.34477156E+03 E0= -.34477154E+03  d E =-.289476E-04  mag=    19.0000

 total charge
# of ion       s       p       d       f       tot
    1        2.097   6.179   6.668   0.011  14.955
   33        2.097   6.177   6.656   0.011  14.940
   34        2.097   6.179   6.663   0.011  14.950

 magnetization (x)
# of ion       s       p       d       f       tot
    1        0.009   0.008   2.702   0.000   2.719
   33        0.008   0.008   2.713   0.000   2.729
   34        0.009   0.008   2.704   0.000   2.721
```

With the density held, and LDAUU = -0.05 and LDAUJ = -0.05:

```
DAV:   5    -0.344102704265E+03   -0.45198E-07   -0.45467E-07  3360   0.801E-03
DAV:   6    -0.344102704296E+03   -0.31156E-07   -0.31121E-07  3360   0.890E-03
   1 F= -.34410270E+03 E0= -.34410269E+03  d E =-.285962E-04  mag=    19.0000

 total charge
# of ion       s       p       d       f       tot
    1        2.097   6.179   6.659   0.011  14.946
   33        2.097   6.177   6.656   0.011  14.940
   34        2.097   6.179   6.663   0.011  14.951

 magnetization (x)
# of ion       s       p       d       f       tot
    1        0.009   0.008   2.705   0.000   2.722
   33        0.008   0.008   2.713   0.000   2.729
   34        0.009   0.008   2.704   0.000   2.721
```

Self-consistent, with LDAUU = 0.05 and LDAUJ = 0.05:

```
DAV:   9    -0.344771490677E+03   -0.28228E-06   -0.21836E-07  3580   0.668E-03    0.948E-04
DAV:  10    -0.344771490872E+03   -0.19505E-06   -0.15340E-07  3540   0.565E-03
   1 F= -.34477149E+03 E0= -.34477148E+03  d E =-.288689E-04  mag=    19.0000

spin component  1
  0.9418  0.0069  0.0074  0.0056  0.0089
  0.0069  0.9278 -0.0044  0.0067 -0.0040
  0.0074 -0.0044  0.9359 -0.0098  0.0066
  0.0056  0.0067 -0.0098  0.9500  0.0078
  0.0089 -0.0040  0.0066  0.0078  0.9441
spin component  2
  0.2354 -0.2916 -0.1906 -0.0209  0.0123
 -0.2916  0.6546  0.1080 -0.1393  0.1913
 -0.1906  0.1080  0.5217  0.3041 -0.1952
 -0.0209 -0.1393  0.3041  0.3418 -0.2042
  0.0123  0.1913 -0.1952 -0.2042  0.2377
```

The traces are 4.6996 + 1.9912 = 6.6908.

Self-consistent, with LDAUU = -0.05 and LDAUJ = -0.05:

```
DAV:   9    -0.344102655363E+03    0.12269E-06   -0.23276E-07  3700   0.656E-03    0.155E-03
DAV:  10    -0.344102655236E+03    0.12735E-06   -0.16853E-07  3570   0.560E-03
   1 F= -.34410266E+03 E0= -.34410264E+03  d E =-.286938E-04  mag=    19.0000

spin component  1
  0.9417  0.0070  0.0074  0.0056  0.0088
  0.0070  0.9274 -0.0044  0.0067 -0.0041
  0.0074 -0.0044  0.9356 -0.0098  0.0067
  0.0056  0.0067 -0.0098  0.9499  0.0079
  0.0088 -0.0041  0.0067  0.0079  0.9438
spin component  2
  0.2344 -0.2912 -0.1904 -0.0211  0.0122
 -0.2912  0.6542  0.1082 -0.1393  0.1913
 -0.1904  0.1082  0.5211  0.3039 -0.1954
 -0.0211 -0.1393  0.3039  0.3410 -0.2045
  0.0122  0.1913 -0.1954 -0.2045  0.2373
```

The traces are 4.6984 + 1.9880 = 6.6864.

With the density held, and LDAUU = 0.1 and LDAUJ = -0.1:

```
DAV:   5    -0.344708404459E+03   -0.90025E-07   -0.90369E-07  3360   0.117E-02
DAV:   6    -0.344708404522E+03   -0.63119E-07   -0.62869E-07  3360   0.106E-02
   1 F= -.34470840E+03 E0= -.34470839E+03  d E =-.291168E-04  mag=    19.0000

 total charge
# of ion       s       p       d       f       tot
    1        2.097   6.179   6.660   0.011  14.947
   33        2.097   6.177   6.656   0.011  14.940
   34        2.097   6.179   6.663   0.011  14.951

 magnetization (x)
# of ion       s       p       d       f       tot
    1        0.009   0.008   2.713   0.000   2.730
   33        0.008   0.008   2.712   0.000   2.729
   34        0.009   0.008   2.704   0.000   2.721
```

With the density held, and LDAUU = -0.1 and LDAUJ = 0.1:

```
DAV:   5    -0.344166526533E+03   -0.92732E-07   -0.92745E-07  3360   0.116E-02
DAV:   6    -0.344166526597E+03   -0.64749E-07   -0.64716E-07  3360   0.108E-02
   1 F= -.34416653E+03 E0= -.34416651E+03  d E =-.284137E-04  mag=    19.0000

 total charge
# of ion       s       p       d       f       tot
    1        2.097   6.179   6.666   0.011  14.953
   33        2.097   6.177   6.656   0.011  14.940
   34        2.097   6.179   6.663   0.011  14.950

 magnetization (x)
# of ion       s       p       d       f       tot
    1        0.009   0.008   2.695   0.000   2.712
   33        0.008   0.008   2.713   0.000   2.729
   34        0.009   0.008   2.704   0.000   2.721
```

Self-consistent, with LDAUU = 0.1 and LDAUJ = -0.1:

```
DAV:   9    -0.344708386442E+03    0.28681E-06   -0.59865E-07  3640   0.981E-03    0.352E-03
DAV:  10    -0.344708385813E+03    0.62846E-06   -0.52354E-06  3900   0.174E-02
   1 F= -.34470839E+03 E0= -.34470837E+03  d E =-.284341E-04  mag=    19.0000

spin component  1
  0.9425  0.0067  0.0073  0.0056  0.0089
  0.0067  0.9285 -0.0043  0.0066 -0.0039
  0.0073 -0.0043  0.9367 -0.0098  0.0067
  0.0056  0.0066 -0.0098  0.9504  0.0078
  0.0089 -0.0039  0.0067  0.0078  0.9446
spin component  2
  0.2337 -0.2910 -0.1903 -0.0212  0.0120
 -0.2910  0.6532  0.1080 -0.1393  0.1910
 -0.1903  0.1080  0.5202  0.3039 -0.1953
 -0.0212 -0.1393  0.3039  0.3405 -0.2046
  0.0120  0.1910 -0.1953 -0.2046  0.2363
```

The traces are 4.7027 + 1.9839 = 6.6866.

Self-consistent, with LDAUU = -0.1 and LDAUJ = 0.1:

```
DAV:   9    -0.344166598993E+03   -0.25867E-06   -0.37478E-07  3840   0.723E-03    0.302E-03
DAV:  10    -0.344166599334E+03   -0.34173E-06   -0.20245E-07  3530   0.672E-03
   1 F= -.34416660E+03 E0= -.34416658E+03  d E =-.289836E-04  mag=    19.0000

spin component  1
  0.9410  0.0072  0.0076  0.0057  0.0089
  0.0072  0.9267 -0.0045  0.0067 -0.0043
  0.0076 -0.0045  0.9348 -0.0098  0.0066
  0.0057  0.0067 -0.0098  0.9494  0.0080
  0.0089 -0.0043  0.0066  0.0080  0.9433
spin component  2
  0.2365 -0.2919 -0.1908 -0.0207  0.0123
 -0.2919  0.6551  0.1081 -0.1393  0.1917
 -0.1908  0.1081  0.5226  0.3043 -0.1950
 -0.0207 -0.1393  0.3043  0.3425 -0.2040
  0.0123  0.1917 -0.1950 -0.2040  0.2386
```

The traces are 4.6952 + 1.9953 = 6.6905.

For shifts of ±0.1 eV, χ₀ = (6.672 − 6.654) / 0.2 = 0.09000 and χ = (6.6928 − 6.6844) / 0.2 = 0.04200 electrons per eV. So U = 1/χ − 1/χ₀ = 23.81 − 11.11 = 12.70 eV, which the rounding of the printed numbers leaves uncertain by 0.44.

The energy falls by Nα + χα²/2, so the last cycles' energies give the same quantities by another road: χ₀ = (2 × (-344.4370189) − (-345.1063158) − (-343.7686154)) / 0.1² = 0.08933, and χ = (2 × (-344.4370187) − (-345.1060714) − (-343.7683996)) / 0.1² = 0.04336. From these U = 11.87 eV.

For shifts of ±0.05 eV, χ₀ = (6.668 − 6.659) / 0.1 = 0.09000 and χ = (6.6908 − 6.6864) / 0.1 = 0.04400 electrons per eV. So U = 1/χ − 1/χ₀ = 22.73 − 11.11 = 11.62 eV, which the rounding of the printed numbers leaves uncertain by 0.84.

The energy falls by Nα + χα²/2, so the last cycles' energies give the same quantities by another road: χ₀ = (2 × (-344.4370189) − (-344.7715567) − (-344.1027043)) / 0.05² = 0.08929, and χ = (2 × (-344.4370187) − (-344.7714909) − (-344.1026552)) / 0.05² = 0.04346. From these U = 11.81 eV.

For Hund's J the two spins are counted apart. With the density held they are half the sum and half the difference of the charge and the moment.

| Run | Lowering of ↑ (eV) | Of ↓ (eV) | ↑ electrons | ↓ electrons |
| --- | --- | --- | --- | --- |
| bare | 0.1 | 0.1 | 4.6865 | 1.9855 |
| bare | -0.1 | -0.1 | 4.6805 | 1.9735 |
| bare | 0.1 | -0.1 | 4.6865 | 1.9735 |
| bare | -0.1 | 0.1 | 4.6805 | 1.9855 |
| screened | 0.1 | 0.1 | 4.7001 | 1.9927 |
| screened | -0.1 | -0.1 | 4.6978 | 1.9866 |
| screened | 0.1 | -0.1 | 4.7027 | 1.9839 |
| screened | -0.1 | 0.1 | 4.6952 | 1.9953 |

Half the sum of the two kinds of shift's slopes is the answer to ↑ alone, and half their difference that to ↓ alone. With a row for each spin that answers and a column for each that is shifted, χ₀ = [[0.0300, 0.0000], [0.0000, 0.0600]] and χ = [[0.0245, -0.0130], [-0.0133, 0.0438]]. Moving the printed numbers at random by their rounding moves J by more than 0.3 eV, so these matrices give none.

#### Co (atom 27), in a cell of 68 atoms

The cell is the primitive one repeated 2×1×1, which puts the shifted atom's nearest image 7.42 Å away, and the k-mesh is 2×2×2. The shifted atom is made a species of its own, so these outputs number the ions anew, with it as ion 1. Of the other Co, ion 64 lies 5.04 Å from it, ion 65 lies 5.38 Å from it, ion 66 lies 5.04 Å from it, ion 67 lies 4.95 Å from it, ion 68 lies 7.34 Å from it.

The main lines of the ground state's input and its cycles, both from its last start if it needed several, the shell's occupation matrix for each spin, and the charges and moments:

```
ENCUT = 500
LASPH = True
LMAXMIX = 6
EDIFF = 2.0399999999999998e-05
ISMEAR = 0
SIGMA = 0.03
ISPIN = 2
METAGGA = R2SCAN
LDAU = True
LDAUTYPE = 3
LDAUL = 2 -1 -1 2
LDAUU = 0 0 0 0
LDAUJ = 0 0 0 0
ISTART = 1
ICHARG = 0
```

```
       N       E                     dE             d eps       ncg     rms          rms(c)
DAV:   1    -0.689266858718E+03   -0.68927E+03   -0.23400E-05  9675   0.305E-02    0.449E-03
DAV:   2    -0.689266857740E+03    0.97822E-06   -0.33964E-06  7770   0.227E-02    0.397E-03
DAV:   3    -0.689266857954E+03   -0.21403E-06   -0.26460E-06  7680   0.153E-02    0.339E-03
DAV:   4    -0.689266858020E+03   -0.66444E-07   -0.19183E-06  7545   0.157E-02    0.334E-03
DAV:   5    -0.689266858059E+03   -0.38228E-07   -0.13574E-06  7320   0.112E-02
   1 F= -.68926686E+03 E0= -.68926671E+03  d E =-.302889E-03  mag=    38.0000
```

```
spin component  1
  0.9397  0.0052  0.0039  0.0043  0.0119
  0.0052  0.9297 -0.0068  0.0042 -0.0027
  0.0039 -0.0068  0.9383 -0.0085  0.0062
  0.0043  0.0042 -0.0085  0.9528  0.0051
  0.0119 -0.0027  0.0062  0.0051  0.9401
spin component  2
  0.3440 -0.1940  0.1065  0.0130 -0.3340
 -0.1940  0.5709  0.3366  0.1325  0.1152
  0.1065  0.3366  0.4688  0.1029 -0.2239
  0.0130  0.1325  0.1029  0.0939 -0.0230
 -0.3340  0.1152 -0.2239 -0.0230  0.5055
```

```
 total charge
# of ion       s       p       d       f       tot
    1        2.098   6.179   6.659   0.011  14.947
   64        2.097   6.177   6.659   0.011  14.943
   65        2.098   6.179   6.659   0.011  14.947
   66        2.098   6.179   6.659   0.011  14.947
   67        2.097   6.177   6.659   0.011  14.943
   68        2.098   6.179   6.659   0.011  14.947

 magnetization (x)
# of ion       s       p       d       f       tot
    1        0.009   0.009   2.712   0.000   2.729
   64        0.008   0.008   2.709   0.000   2.725
   65        0.009   0.008   2.713   0.000   2.730
   66        0.009   0.009   2.712   0.000   2.729
   67        0.008   0.008   2.709   0.000   2.725
   68        0.009   0.008   2.713   0.000   2.730
```

The two traces add to 4.7006 + 1.9831 = 6.6837 d electrons. The table of charges is a slightly different projection, and has 6.659. A run with the density held has this input, and a self-consistent one ICHARG = 1 in place of 11:

```
ENCUT = 500
LASPH = True
LMAXMIX = 6
EDIFF = 2.0399999999999998e-05
ISMEAR = 0
SIGMA = 0.03
ISPIN = 2
METAGGA = R2SCAN
LDAU = True
LDAUTYPE = 3
LDAUL = 2 -1 -1 2
LDAUU = 0.1 0.0 0.0 0.0
LDAUJ = 0.1 0.0 0.0 0.0
ISTART = 1
ICHARG = 11
```

With the density held, and LDAUU = 0 and LDAUJ = 0, which should give back the ground state:

```
DAV:   5    -0.689266861495E+03   -0.73240E-07   -0.73469E-07  7050   0.855E-03
DAV:   6    -0.689266861557E+03   -0.61686E-07   -0.61580E-07  6960   0.868E-03
   1 F= -.68926686E+03 E0= -.68926671E+03  d E =-.303168E-03  mag=    38.0000

 total charge
# of ion       s       p       d       f       tot
    1        2.098   6.179   6.659   0.011  14.947
   64        2.097   6.177   6.659   0.011  14.943
   65        2.098   6.179   6.659   0.011  14.947
   66        2.098   6.179   6.659   0.011  14.947
   67        2.097   6.177   6.659   0.011  14.943
   68        2.098   6.179   6.659   0.011  14.947

 magnetization (x)
# of ion       s       p       d       f       tot
    1        0.009   0.009   2.712   0.000   2.729
   64        0.008   0.008   2.709   0.000   2.725
   65        0.009   0.008   2.713   0.000   2.730
   66        0.009   0.009   2.712   0.000   2.729
   67        0.008   0.008   2.709   0.000   2.725
   68        0.009   0.008   2.713   0.000   2.730
```

With the density held, and LDAUU = 0.1 and LDAUJ = 0.1:

```
DAV:   5    -0.689935639991E+03   -0.15636E-06   -0.15614E-06  7050   0.114E-02
DAV:   6    -0.689935640105E+03   -0.11419E-06   -0.11410E-06  6960   0.113E-02
   1 F= -.68993564E+03 E0= -.68993549E+03  d E =-.304246E-03  mag=    38.0000

 total charge
# of ion       s       p       d       f       tot
    1        2.098   6.179   6.667   0.011  14.955
   64        2.097   6.177   6.659   0.011  14.943
   65        2.098   6.179   6.659   0.011  14.947
   66        2.098   6.179   6.659   0.011  14.947
   67        2.097   6.177   6.659   0.011  14.943
   68        2.098   6.179   6.659   0.011  14.947

 magnetization (x)
# of ion       s       p       d       f       tot
    1        0.009   0.009   2.709   0.000   2.727
   64        0.008   0.008   2.709   0.000   2.725
   65        0.009   0.008   2.713   0.000   2.730
   66        0.009   0.009   2.712   0.000   2.729
   67        0.008   0.008   2.709   0.000   2.725
   68        0.009   0.008   2.713   0.000   2.730
```

With the density held, and LDAUU = -0.1 and LDAUJ = -0.1:

```
DAV:   5    -0.688598919893E+03   -0.17074E-06   -0.17100E-06  7050   0.114E-02
DAV:   6    -0.688598920017E+03   -0.12471E-06   -0.12433E-06  6960   0.121E-02
   1 F= -.68859892E+03 E0= -.68859877E+03  d E =-.302034E-03  mag=    38.0000

 total charge
# of ion       s       p       d       f       tot
    1        2.098   6.179   6.650   0.011  14.938
   64        2.097   6.177   6.659   0.011  14.943
   65        2.098   6.179   6.659   0.011  14.947
   66        2.098   6.179   6.659   0.011  14.947
   67        2.097   6.177   6.659   0.011  14.943
   68        2.098   6.179   6.659   0.011  14.947

 magnetization (x)
# of ion       s       p       d       f       tot
    1        0.009   0.009   2.714   0.000   2.732
   64        0.008   0.008   2.709   0.000   2.725
   65        0.009   0.008   2.713   0.000   2.730
   66        0.009   0.009   2.712   0.000   2.729
   67        0.008   0.008   2.709   0.000   2.725
   68        0.009   0.008   2.713   0.000   2.730
```

Self-consistent, with LDAUU = 0.1 and LDAUJ = 0.1:

```
DAV:   9    -0.689935406654E+03   -0.72501E-06   -0.55684E-06  6960   0.163E-02    0.461E-03
DAV:  10    -0.689935408094E+03   -0.14404E-05   -0.35247E-06  6960   0.241E-02
   1 F= -.68993541E+03 E0= -.68993526E+03  d E =-.303232E-03  mag=    38.0000

spin component  1
  0.9400  0.0051  0.0039  0.0043  0.0118
  0.0051  0.9300 -0.0067  0.0042 -0.0026
  0.0039 -0.0067  0.9386 -0.0085  0.0063
  0.0043  0.0042 -0.0085  0.9529  0.0051
  0.0118 -0.0026  0.0063  0.0051  0.9404
spin component  2
  0.3446 -0.1942  0.1065  0.0132 -0.3338
 -0.1942  0.5715  0.3366  0.1326  0.1151
  0.1065  0.3366  0.4694  0.1028 -0.2239
  0.0132  0.1326  0.1028  0.0945 -0.0231
 -0.3338  0.1151 -0.2239 -0.0231  0.5060
```

The traces are 4.7019 + 1.9860 = 6.6879.

Self-consistent, with LDAUU = -0.1 and LDAUJ = -0.1:

```
DAV:   9    -0.688598732200E+03   -0.64996E-07   -0.48396E-06  6960   0.180E-02    0.483E-03
DAV:  10    -0.688598731707E+03    0.49310E-06   -0.36289E-06  6960   0.249E-02
   1 F= -.68859873E+03 E0= -.68859858E+03  d E =-.303197E-03  mag=    38.0000

spin component  1
  0.9395  0.0052  0.0039  0.0043  0.0119
  0.0052  0.9294 -0.0069  0.0042 -0.0027
  0.0039 -0.0069  0.9381 -0.0085  0.0062
  0.0043  0.0042 -0.0085  0.9527  0.0051
  0.0119 -0.0027  0.0062  0.0051  0.9398
spin component  2
  0.3433 -0.1937  0.1065  0.0128 -0.3341
 -0.1937  0.5704  0.3365  0.1324  0.1152
  0.1065  0.3365  0.4682  0.1029 -0.2238
  0.0128  0.1324  0.1029  0.0933 -0.0230
 -0.3341  0.1152 -0.2238 -0.0230  0.5051
```

The traces are 4.6995 + 1.9803 = 6.6798.

With the density held, and LDAUU = 0.1 and LDAUJ = -0.1:

```
DAV:   5    -0.689539036695E+03   -0.16295E-06   -0.16309E-06  7050   0.116E-02
DAV:   6    -0.689539036814E+03   -0.11886E-06   -0.11890E-06  6960   0.116E-02
   1 F= -.68953904E+03 E0= -.68953888E+03  d E =-.304246E-03  mag=    38.0000

 total charge
# of ion       s       p       d       f       tot
    1        2.098   6.179   6.656   0.011  14.944
   64        2.097   6.177   6.659   0.011  14.943
   65        2.098   6.179   6.659   0.011  14.947
   66        2.098   6.179   6.659   0.011  14.947
   67        2.097   6.177   6.659   0.011  14.943
   68        2.098   6.179   6.659   0.011  14.947

 magnetization (x)
# of ion       s       p       d       f       tot
    1        0.009   0.009   2.720   0.000   2.738
   64        0.008   0.008   2.709   0.000   2.725
   65        0.009   0.008   2.713   0.000   2.730
   66        0.009   0.009   2.712   0.000   2.729
   67        0.008   0.008   2.709   0.000   2.725
   68        0.009   0.008   2.713   0.000   2.730
```

With the density held, and LDAUU = -0.1 and LDAUJ = 0.1:

```
DAV:   5    -0.688995523188E+03   -0.16397E-06   -0.16406E-06  7050   0.112E-02
DAV:   6    -0.688995523307E+03   -0.11919E-06   -0.11952E-06  6960   0.119E-02
   1 F= -.68899552E+03 E0= -.68899537E+03  d E =-.302034E-03  mag=    38.0000

 total charge
# of ion       s       p       d       f       tot
    1        2.098   6.179   6.661   0.011  14.949
   64        2.097   6.177   6.659   0.011  14.943
   65        2.098   6.179   6.659   0.011  14.947
   66        2.098   6.179   6.659   0.011  14.947
   67        2.097   6.177   6.659   0.011  14.943
   68        2.098   6.179   6.659   0.011  14.947

 magnetization (x)
# of ion       s       p       d       f       tot
    1        0.009   0.009   2.703   0.000   2.721
   64        0.008   0.008   2.709   0.000   2.725
   65        0.009   0.008   2.713   0.000   2.730
   66        0.009   0.009   2.712   0.000   2.729
   67        0.008   0.008   2.709   0.000   2.725
   68        0.009   0.008   2.713   0.000   2.730
```

Self-consistent, with LDAUU = 0.1 and LDAUJ = -0.1:

```
DAV:   9    -0.689539036884E+03    0.84440E-06   -0.44643E-06  6960   0.224E-02    0.477E-03
DAV:  10    -0.689539036907E+03   -0.23036E-07   -0.27928E-06  6960   0.169E-02
   1 F= -.68953904E+03 E0= -.68953889E+03  d E =-.300594E-03  mag=    38.0000

spin component  1
  0.9404  0.0050  0.0039  0.0043  0.0119
  0.0050  0.9305 -0.0066  0.0043 -0.0025
  0.0039 -0.0066  0.9391 -0.0085  0.0063
  0.0043  0.0043 -0.0085  0.9533  0.0051
  0.0119 -0.0025  0.0063  0.0051  0.9409
spin component  2
  0.3429 -0.1935  0.1065  0.0127 -0.3341
 -0.1935  0.5699  0.3363  0.1324  0.1150
  0.1065  0.3363  0.4676  0.1029 -0.2238
  0.0127  0.1324  0.1029  0.0929 -0.0230
 -0.3341  0.1150 -0.2238 -0.0230  0.5046
```

The traces are 4.7042 + 1.9779 = 6.6821.

Self-consistent, with LDAUU = -0.1 and LDAUJ = 0.1:

```
DAV:   9    -0.688995576146E+03   -0.22249E-05   -0.45816E-06  6960   0.212E-02    0.458E-03
DAV:  10    -0.688995576902E+03   -0.75648E-06   -0.27660E-06  6960   0.183E-02
   1 F= -.68899558E+03 E0= -.68899542E+03  d E =-.305743E-03  mag=    38.0000

spin component  1
  0.9390  0.0053  0.0039  0.0043  0.0118
  0.0053  0.9288 -0.0070  0.0041 -0.0029
  0.0039 -0.0070  0.9375 -0.0085  0.0062
  0.0043  0.0041 -0.0085  0.9523  0.0051
  0.0118 -0.0029  0.0062  0.0051  0.9393
spin component  2
  0.3450 -0.1944  0.1066  0.0133 -0.3338
 -0.1944  0.5720  0.3368  0.1326  0.1153
  0.1066  0.3368  0.4700  0.1029 -0.2239
  0.0133  0.1326  0.1029  0.0949 -0.0231
 -0.3338  0.1153 -0.2239 -0.0231  0.5064
```

The traces are 4.6969 + 1.9883 = 6.6852.

For shifts of ±0.1 eV, χ₀ = (6.667 − 6.650) / 0.2 = 0.08500 and χ = (6.6879 − 6.6798) / 0.2 = 0.04050 electrons per eV. So U = 1/χ − 1/χ₀ = 24.69 − 11.76 = 12.93 eV, which the rounding of the printed numbers leaves uncertain by 0.48.

The energy falls by Nα + χα²/2, so the last cycles' energies give the same quantities by another road: χ₀ = (2 × (-689.2668616) − (-689.9356401) − (-688.5989200)) / 0.1² = 0.08370, and χ = (2 × (-689.2668581) − (-689.9354081) − (-688.5987317)) / 0.1² = 0.04237. From these U = 11.66 eV.

For Hund's J the two spins are counted apart. With the density held they are half the sum and half the difference of the charge and the moment.

| Run | Lowering of ↑ (eV) | Of ↓ (eV) | ↑ electrons | ↓ electrons |
| --- | --- | --- | --- | --- |
| bare | 0.1 | 0.1 | 4.6880 | 1.9790 |
| bare | -0.1 | -0.1 | 4.6820 | 1.9680 |
| bare | 0.1 | -0.1 | 4.6880 | 1.9680 |
| bare | -0.1 | 0.1 | 4.6820 | 1.9790 |
| screened | 0.1 | 0.1 | 4.7019 | 1.9860 |
| screened | -0.1 | -0.1 | 4.6995 | 1.9803 |
| screened | 0.1 | -0.1 | 4.7042 | 1.9779 |
| screened | -0.1 | 0.1 | 4.6969 | 1.9883 |

Half the sum of the two kinds of shift's slopes is the answer to ↑ alone, and half their difference that to ↓ alone. With a row for each spin that answers and a column for each that is shifted, χ₀ = [[0.0300, 0.0000], [0.0000, 0.0550]] and χ = [[0.0243, -0.0122], [-0.0117, 0.0403]]. Moving the printed numbers at random by their rounding moves J by more than 0.3 eV, so these matrices give none.

#### Mo (atom 33), in a cell of 34 atoms

The cell is the primitive one, which puts the shifted atom's nearest image 5.04 Å away, and the k-mesh is 3×2×2. The shifted atom is made a species of its own, so these outputs number the ions anew, with it as ion 1. Of the other Mo, ion 31 lies 4.1 Å from it, ion 32 lies 5.38 Å from it, ion 33 lies 5.05 Å from it, ion 34 lies 3.32 Å from it.

The main lines of the ground state's input and its cycles, both from its last start if it needed several, the shell's occupation matrix for each spin, and the charges and moments:

```
ENCUT = 500
LASPH = True
LMAXMIX = 6
EDIFF = 6.800000000000001e-07
ISMEAR = 0
SIGMA = 0.03
ISPIN = 2
METAGGA = R2SCAN
LDAU = True
LDAUTYPE = 3
LDAUL = 2 -1 -1 2
LDAUU = 0 0 0 0
LDAUJ = 0 0 0 0
ISTART = 0
ICHARG = 2
```

```
       N       E                     dE             d eps       ncg     rms          rms(c)
DAV:   1     0.499919166488E+04    0.49992E+04   -0.17199E+05 12480   0.239E+03
DAV:   2     0.288211979267E+03   -0.47110E+04   -0.44171E+04 10630   0.117E+03
DAV:   3    -0.466372357914E+03   -0.75458E+03   -0.73209E+03 12235   0.510E+02
DAV:   4    -0.522115686039E+03   -0.55743E+02   -0.52543E+02 12460   0.134E+02
DAV:   5    -0.527304082894E+03   -0.51884E+01   -0.47145E+01 11660   0.310E+01
DAV:   6    -0.528371649331E+03   -0.10676E+01   -0.10032E+01 12430   0.122E+01    0.554E+01
DAV:   7    -0.382291166659E+03    0.14608E+03   -0.11838E+02 10840   0.169E+02    0.804E+01
DAV:   8    -0.348150265883E+03    0.34141E+02   -0.33021E+01 11770   0.137E+02    0.297E+01
DAV:   9    -0.347141149580E+03    0.10091E+01   -0.29765E+01 12190   0.362E+01    0.413E+01
DAV:  10    -0.341193496988E+03    0.59477E+01   -0.12762E+01 12150   0.433E+01    0.201E+01
DAV:  11    -0.342927586993E+03   -0.17341E+01   -0.47377E+00 11940   0.163E+01    0.275E+01
DAV:  12    -0.342195987522E+03    0.73160E+00   -0.41375E+00 11390   0.113E+01    0.201E+01
DAV:  13    -0.342179344794E+03    0.16643E-01   -0.24023E+00 11200   0.895E+00    0.137E+01
DAV:  14    -0.342719751918E+03   -0.54041E+00   -0.27815E-01 11620   0.439E+00    0.128E+01
DAV:  15    -0.343318098246E+03   -0.59835E+00   -0.17944E-01 11730   0.655E+00    0.111E+01
DAV:  16    -0.343643173346E+03   -0.32508E+00   -0.20412E+00 11510   0.236E+01    0.743E+00
DAV:  17    -0.344060077515E+03   -0.41690E+00   -0.76356E-01 12350   0.913E+00    0.539E+00
DAV:  18    -0.344404391933E+03   -0.34431E+00   -0.19114E-01 11770   0.611E+00    0.357E+00
DAV:  19    -0.344484102508E+03   -0.79711E-01   -0.93904E-02 11990   0.440E+00    0.233E+00
DAV:  20    -0.344500716808E+03   -0.16614E-01   -0.52520E-02 12130   0.401E+00    0.164E+00
DAV:  21    -0.344509020297E+03   -0.83035E-02   -0.14191E-02 11940   0.191E+00    0.146E+00
DAV:  22    -0.344515439711E+03   -0.64194E-02   -0.86870E-03 11850   0.240E+00    0.132E+00
DAV:  23    -0.344511792124E+03    0.36476E-02   -0.26905E-03 11830   0.566E-01    0.133E+00
DAV:  24    -0.344494437850E+03    0.17354E-01   -0.74537E-03 11640   0.222E+00    0.143E+00
DAV:  25    -0.344477523616E+03    0.16914E-01   -0.15780E-02 12000   0.275E+00    0.156E+00
DAV:  26    -0.344493698948E+03   -0.16175E-01   -0.35991E-03 10500   0.439E-01    0.156E+00
DAV:  27    -0.344484783666E+03    0.89153E-02   -0.38214E-03 12130   0.157E+00    0.139E+00
DAV:  28    -0.344445737602E+03    0.39046E-01   -0.22490E-02 11250   0.345E+00    0.141E+00
DAV:  29    -0.344468208996E+03   -0.22471E-01   -0.10643E-02 11880   0.182E+00    0.125E+00
DAV:  30    -0.344468031637E+03    0.17736E-03   -0.14893E-03 12090   0.573E-01    0.120E+00
DAV:  31    -0.344466845111E+03    0.11865E-02   -0.10194E-03 12230   0.706E-01    0.115E+00
DAV:  32    -0.344466614694E+03    0.23042E-03   -0.28592E-04 11680   0.237E-01    0.117E+00
DAV:  33    -0.344445228496E+03    0.21386E-01   -0.18700E-02 11140   0.331E+00    0.132E+00
DAV:  34    -0.344452836023E+03   -0.76075E-02   -0.96808E-03 11960   0.110E+00    0.133E+00
DAV:  35    -0.344449746288E+03    0.30897E-02   -0.57713E-03 11550   0.186E+00    0.120E+00
DAV:  36    -0.344450452778E+03   -0.70649E-03   -0.55822E-03 12140   0.137E+00    0.114E+00
DAV:  37    -0.344446704509E+03    0.37483E-02   -0.51294E-03 11270   0.145E+00    0.112E+00
DAV:  38    -0.344448635777E+03   -0.19313E-02   -0.17032E-03 12080   0.553E-01    0.107E+00
DAV:  39    -0.344444534216E+03    0.41016E-02   -0.65132E-03 11610   0.222E+00    0.872E-01
DAV:  40    -0.344442250437E+03    0.22838E-02   -0.55404E-03 12220   0.153E+00    0.767E-01
DAV:  41    -0.344442512763E+03   -0.26233E-03   -0.90910E-04 11840   0.381E-01    0.720E-01
DAV:  42    -0.344442518363E+03   -0.55998E-05   -0.10145E-04 12160   0.104E-01    0.709E-01
DAV:  43    -0.344442518514E+03   -0.15098E-06   -0.34710E-05  8610   0.133E-01    0.693E-01
DAV:  44    -0.344442855442E+03   -0.33693E-03   -0.61100E-04 12220   0.567E-01    0.748E-01
DAV:  45    -0.344443311502E+03   -0.45606E-03   -0.17694E-03 11650   0.943E-01    0.771E-01
DAV:  46    -0.344443632259E+03   -0.32076E-03   -0.18996E-03 12140   0.796E-01    0.804E-01
DAV:  47    -0.344442919872E+03    0.71239E-03   -0.10247E-03 11960   0.716E-01    0.739E-01
DAV:  48    -0.344440776741E+03    0.21431E-02   -0.17049E-03 12220   0.104E+00    0.647E-01
DAV:  49    -0.344438691424E+03    0.20853E-02   -0.38732E-03 12010   0.144E+00    0.491E-01
DAV:  50    -0.344437840619E+03    0.85081E-03   -0.25552E-03 12140   0.939E-01    0.384E-01
DAV:  51    -0.344437367229E+03    0.47339E-03   -0.84524E-04 12070   0.455E-01    0.333E-01
DAV:  52    -0.344436263658E+03    0.11036E-02   -0.79647E-03 11790   0.189E+00    0.202E-01
DAV:  53    -0.344436238378E+03    0.25280E-04   -0.31297E-03 12170   0.469E-01    0.181E-01
DAV:  54    -0.344436244765E+03   -0.63871E-05   -0.26232E-04 12260   0.345E-01    0.151E-01
DAV:  55    -0.344436207870E+03    0.36895E-04   -0.32040E-04 12000   0.298E-01    0.133E-01
DAV:  56    -0.344436221592E+03   -0.13721E-04   -0.22754E-04 11570   0.345E-01    0.110E-01
DAV:  57    -0.344436242589E+03   -0.20997E-04   -0.23550E-03 12040   0.105E+00    0.862E-02
DAV:  58    -0.344436412133E+03   -0.16954E-03   -0.74589E-04 11760   0.230E-01    0.833E-02
DAV:  59    -0.344436466883E+03   -0.54751E-04   -0.61329E-05 11580   0.124E-01    0.733E-02
DAV:  60    -0.344436472839E+03   -0.59557E-05   -0.74764E-06  8130   0.188E-02    0.718E-02
DAV:  61    -0.344436536301E+03   -0.63462E-04   -0.61350E-05  7410   0.110E-01    0.723E-02
DAV:  62    -0.344436538578E+03   -0.22772E-05   -0.11579E-04  9860   0.115E-01    0.739E-02
DAV:  63    -0.344436523638E+03    0.14940E-04   -0.18526E-04 10560   0.128E-01    0.808E-02
DAV:  64    -0.344436523603E+03    0.34219E-07   -0.31743E-05  8530   0.472E-02    0.799E-02
DAV:  65    -0.344436532874E+03   -0.92702E-05   -0.26443E-05  8210   0.631E-02    0.753E-02
DAV:  66    -0.344436546797E+03   -0.13924E-04   -0.18511E-04 11810   0.118E-01    0.789E-02
DAV:  67    -0.344436460288E+03    0.86509E-04   -0.95935E-04 11120   0.256E-01    0.710E-02
DAV:  68    -0.344436497469E+03   -0.37181E-04   -0.29102E-05  8750   0.225E-02    0.699E-02
DAV:  69    -0.344436542465E+03   -0.44995E-04   -0.73537E-04 10700   0.216E-01    0.752E-02
DAV:  70    -0.344436647463E+03   -0.10500E-03   -0.11902E-03 12040   0.245E-01    0.985E-02
DAV:  71    -0.344436794220E+03   -0.14676E-03   -0.92049E-04 12060   0.235E-01    0.123E-01
DAV:  72    -0.344437041107E+03   -0.24689E-03   -0.10837E-03 12340   0.283E-01    0.158E-01
DAV:  73    -0.344437120132E+03   -0.79026E-04   -0.27131E-04 12180   0.186E-01    0.179E-01
DAV:  74    -0.344437267064E+03   -0.14693E-03   -0.52411E-04 10280   0.220E-01    0.195E-01
DAV:  75    -0.344437307622E+03   -0.40558E-04   -0.14740E-04 10090   0.132E-01    0.200E-01
DAV:  76    -0.344437326235E+03   -0.18613E-04   -0.56700E-05  8080   0.106E-01    0.201E-01
DAV:  77    -0.344437136273E+03    0.18996E-03   -0.70833E-04 11180   0.268E-01    0.183E-01
DAV:  78    -0.344437136486E+03   -0.21237E-06   -0.41112E-04 10770   0.205E-01    0.169E-01
DAV:  79    -0.344437031439E+03    0.10505E-03   -0.64485E-04 11410   0.278E-01    0.151E-01
DAV:  80    -0.344437063892E+03   -0.32453E-04   -0.45456E-04 10610   0.197E-01    0.132E-01
DAV:  81    -0.344437040847E+03    0.23045E-04   -0.58121E-04 11500   0.266E-01    0.112E-01
DAV:  82    -0.344436920206E+03    0.12064E-03   -0.14629E-03 11820   0.356E-01    0.808E-02
DAV:  83    -0.344437019626E+03   -0.99420E-04   -0.30913E-04 11380   0.213E-01    0.691E-02
DAV:  84    -0.344437079812E+03   -0.60186E-04   -0.76774E-05 10000   0.130E-01    0.676E-02
DAV:  85    -0.344437121183E+03   -0.41372E-04   -0.21207E-05  8380   0.446E-02    0.662E-02
DAV:  86    -0.344437111644E+03    0.95397E-05   -0.12780E-05  5970   0.354E-02    0.612E-02
DAV:  87    -0.344437104329E+03    0.73147E-05   -0.16064E-05  6650   0.406E-02    0.577E-02
DAV:  88    -0.344437081135E+03    0.23193E-04   -0.56286E-05  6980   0.560E-02    0.511E-02
DAV:  89    -0.344437052882E+03    0.28253E-04   -0.96362E-05  7950   0.724E-02    0.426E-02
DAV:  90    -0.344437040555E+03    0.12327E-04   -0.97470E-05  8060   0.812E-02    0.339E-02
DAV:  91    -0.344437005358E+03    0.35197E-04   -0.31774E-04  9860   0.137E-01    0.190E-02
DAV:  92    -0.344437019541E+03   -0.14183E-04   -0.79164E-05  8440   0.772E-02    0.101E-02
DAV:  93    -0.344437021392E+03   -0.18512E-05   -0.17518E-05  6690   0.380E-02    0.525E-03
DAV:  94    -0.344437020127E+03    0.12646E-05   -0.19992E-06  5170   0.161E-02    0.351E-03
DAV:  95    -0.344437019625E+03    0.50281E-06   -0.82998E-07  3670   0.147E-02
   1 F= -.34443702E+03 E0= -.34443701E+03  d E =-.288304E-04  mag=    19.0000
```

```
spin component  1
  0.3469  0.1325  0.1827 -0.0924 -0.0266
  0.1325  0.6865  0.0716  0.1584  0.1008
  0.1827  0.0716  0.5088 -0.2265 -0.0527
 -0.0924  0.1584 -0.2265  0.4380  0.0770
 -0.0266  0.1008 -0.0527  0.0770  0.2130
spin component  2
  0.1580 -0.0158 -0.0408  0.0174 -0.0245
 -0.0158  0.0848 -0.0123 -0.0220 -0.0034
 -0.0408 -0.0123  0.1153  0.0353  0.0133
  0.0174 -0.0220  0.0353  0.1390 -0.0140
 -0.0245 -0.0034  0.0133 -0.0140  0.1251
```

```
 total charge
# of ion       s       p       d       f       tot
    1        2.087   6.011   2.775   0.077  10.951
   31        2.088   6.022   2.741   0.081  10.932
   32        2.089   6.022   2.741   0.079  10.931
   33        2.088   6.022   2.741   0.081  10.932
   34        2.087   6.011   2.775   0.077  10.951

 magnetization (x)
# of ion       s       p       d       f       tot
    1        0.006  -0.005   1.558   0.002   1.562
   31        0.006  -0.004   1.527   0.003   1.532
   32        0.007  -0.003   1.551   0.003   1.557
   33        0.006  -0.004   1.527   0.003   1.532
   34        0.006  -0.005   1.558   0.002   1.562
```

The two traces add to 2.1932 + 0.6222 = 2.8154 d electrons. The table of charges is a slightly different projection, and has 2.775. A run with the density held has this input, and a self-consistent one ICHARG = 1 in place of 11:

```
ENCUT = 500
LASPH = True
LMAXMIX = 6
EDIFF = 6.800000000000001e-07
ISMEAR = 0
SIGMA = 0.03
ISPIN = 2
METAGGA = R2SCAN
LDAU = True
LDAUTYPE = 3
LDAUL = 2 -1 -1 2
LDAUU = 0.1 0.0 0.0 0.0
LDAUJ = 0.1 0.0 0.0 0.0
ISTART = 1
ICHARG = 11
```

With the density held, and LDAUU = 0 and LDAUJ = 0, which should give back the ground state:

```
DAV:   5    -0.344437020039E+03   -0.18321E-07   -0.18041E-07  3360   0.708E-03
DAV:   6    -0.344437020053E+03   -0.14043E-07   -0.14420E-07  3360   0.515E-03
   1 F= -.34443702E+03 E0= -.34443701E+03  d E =-.288150E-04  mag=    19.0000

 total charge
# of ion       s       p       d       f       tot
    1        2.087   6.011   2.775   0.077  10.951
   31        2.088   6.022   2.741   0.081  10.932
   32        2.089   6.022   2.741   0.079  10.931
   33        2.088   6.022   2.741   0.081  10.932
   34        2.087   6.011   2.775   0.077  10.951

 magnetization (x)
# of ion       s       p       d       f       tot
    1        0.006  -0.005   1.558   0.002   1.562
   31        0.006  -0.004   1.527   0.003   1.532
   32        0.007  -0.003   1.551   0.003   1.557
   33        0.006  -0.004   1.527   0.003   1.532
   34        0.006  -0.005   1.558   0.002   1.562
```

With the density held, and LDAUU = 0.1 and LDAUJ = 0.1:

```
DAV:   5    -0.344719929054E+03   -0.88141E-07   -0.87600E-07  3360   0.129E-02
DAV:   6    -0.344719929116E+03   -0.62348E-07   -0.62361E-07  3360   0.998E-03
   1 F= -.34471993E+03 E0= -.34471982E+03  d E =-.209713E-03  mag=    19.0000

 total charge
# of ion       s       p       d       f       tot
    1        2.087   6.011   2.803   0.077  10.978
   31        2.088   6.022   2.734   0.081  10.925
   32        2.089   6.022   2.741   0.079  10.931
   33        2.088   6.022   2.737   0.081  10.928
   34        2.087   6.011   2.777   0.077  10.953

 magnetization (x)
# of ion       s       p       d       f       tot
    1        0.007  -0.005   1.568   0.002   1.572
   31        0.006  -0.004   1.520   0.003   1.526
   32        0.007  -0.003   1.551   0.003   1.557
   33        0.006  -0.004   1.523   0.003   1.529
   34        0.007  -0.005   1.559   0.002   1.564
```

With the density held, and LDAUU = -0.1 and LDAUJ = -0.1:

```
DAV:   5    -0.344156746660E+03   -0.81258E-07   -0.81216E-07  3360   0.124E-02
DAV:   6    -0.344156746718E+03   -0.57880E-07   -0.58091E-07  3360   0.974E-03
   1 F= -.34415675E+03 E0= -.34415675E+03  d E =-.331589E-05  mag=    19.0000

 total charge
# of ion       s       p       d       f       tot
    1        2.087   6.012   2.751   0.077  10.926
   31        2.088   6.022   2.745   0.081  10.936
   32        2.089   6.022   2.741   0.079  10.931
   33        2.088   6.022   2.743   0.081  10.934
   34        2.087   6.011   2.774   0.077  10.950

 magnetization (x)
# of ion       s       p       d       f       tot
    1        0.006  -0.005   1.550   0.002   1.554
   31        0.006  -0.004   1.531   0.003   1.537
   32        0.007  -0.003   1.551   0.003   1.558
   33        0.006  -0.004   1.529   0.003   1.535
   34        0.006  -0.005   1.557   0.002   1.561
```

Self-consistent, with LDAUU = 0.1 and LDAUJ = 0.1:

```
DAV:   9    -0.344719034361E+03    0.21020E-05   -0.13910E-06  3920   0.134E-02    0.394E-03
DAV:  10    -0.344719034671E+03   -0.31055E-06   -0.51044E-07  3840   0.105E-02
   1 F= -.34471903E+03 E0= -.34471901E+03  d E =-.448847E-04  mag=    19.0000

spin component  1
  0.3485  0.1317  0.1829 -0.0928 -0.0256
  0.1317  0.6879  0.0715  0.1587  0.0996
  0.1829  0.0715  0.5094 -0.2262 -0.0520
 -0.0928  0.1587 -0.2262  0.4389  0.0760
 -0.0256  0.0996 -0.0520  0.0760  0.2150
spin component  2
  0.1587 -0.0159 -0.0410  0.0174 -0.0245
 -0.0159  0.0853 -0.0123 -0.0220 -0.0035
 -0.0410 -0.0123  0.1159  0.0354  0.0134
  0.0174 -0.0220  0.0354  0.1397 -0.0140
 -0.0245 -0.0035  0.0134 -0.0140  0.1257
```

The traces are 2.1997 + 0.6253 = 2.8250.

Self-consistent, with LDAUU = -0.1 and LDAUJ = -0.1:

```
DAV:  10    -0.344155966086E+03   -0.17327E-05   -0.54123E-07  3820   0.962E-03    0.425E-03
DAV:  11    -0.344155966729E+03   -0.64353E-06   -0.30943E-07  3840   0.761E-03
   1 F= -.34415597E+03 E0= -.34415596E+03  d E =-.182107E-04  mag=    19.0000

spin component  1
  0.3453  0.1332  0.1826 -0.0921 -0.0275
  0.1332  0.6851  0.0717  0.1581  0.1019
  0.1826  0.0717  0.5081 -0.2267 -0.0533
 -0.0921  0.1581 -0.2267  0.4371  0.0779
 -0.0275  0.1019 -0.0533  0.0779  0.2111
spin component  2
  0.1573 -0.0158 -0.0407  0.0173 -0.0244
 -0.0158  0.0844 -0.0122 -0.0219 -0.0034
 -0.0407 -0.0122  0.1147  0.0352  0.0133
  0.0173 -0.0219  0.0352  0.1383 -0.0140
 -0.0244 -0.0034  0.0133 -0.0140  0.1244
```

The traces are 2.1867 + 0.6191 = 2.8058.

With the density held, and LDAUU = 0.05 and LDAUJ = 0.05:

```
DAV:   5    -0.344578121627E+03   -0.96006E-07   -0.95397E-07  3360   0.131E-02
DAV:   6    -0.344578121701E+03   -0.73778E-07   -0.74143E-07  3360   0.103E-02
   1 F= -.34457812E+03 E0= -.34457808E+03  d E =-.805202E-04  mag=    19.0000

 total charge
# of ion       s       p       d       f       tot
    1        2.087   6.011   2.789   0.077  10.964
   31        2.088   6.022   2.738   0.081  10.929
   32        2.089   6.022   2.741   0.079  10.931
   33        2.088   6.022   2.739   0.081  10.930
   34        2.087   6.011   2.776   0.077  10.951

 magnetization (x)
# of ion       s       p       d       f       tot
    1        0.007  -0.005   1.562   0.002   1.566
   31        0.006  -0.004   1.524   0.003   1.530
   32        0.007  -0.003   1.551   0.003   1.557
   33        0.006  -0.004   1.525   0.003   1.531
   34        0.006  -0.005   1.558   0.002   1.562
```

With the density held, and LDAUU = -0.05 and LDAUJ = -0.05:

```
DAV:   5    -0.344296572955E+03   -0.97243E-07   -0.97092E-07  3360   0.133E-02
DAV:   6    -0.344296573030E+03   -0.75073E-07   -0.75257E-07  3360   0.103E-02
   1 F= -.34429657E+03 E0= -.34429657E+03  d E =-.986206E-05  mag=    19.0000

 total charge
# of ion       s       p       d       f       tot
    1        2.087   6.011   2.763   0.077  10.938
   31        2.088   6.022   2.743   0.081  10.934
   32        2.089   6.022   2.741   0.079  10.931
   33        2.088   6.022   2.742   0.081  10.933
   34        2.087   6.011   2.775   0.077  10.950

 magnetization (x)
# of ion       s       p       d       f       tot
    1        0.006  -0.005   1.554   0.002   1.558
   31        0.006  -0.004   1.529   0.003   1.535
   32        0.007  -0.003   1.551   0.003   1.558
   33        0.006  -0.004   1.528   0.003   1.534
   34        0.006  -0.005   1.557   0.002   1.561
```

Self-consistent, with LDAUU = 0.05 and LDAUJ = 0.05:

```
DAV:  10    -0.344577907515E+03   -0.10374E-05   -0.36648E-07  3810   0.101E-02    0.337E-03
DAV:  11    -0.344577907583E+03   -0.68758E-07   -0.28030E-07  3810   0.834E-03
   1 F= -.34457791E+03 E0= -.34457789E+03  d E =-.361167E-04  mag=    19.0000

spin component  1
  0.3477  0.1321  0.1828 -0.0926 -0.0261
  0.1321  0.6872  0.0716  0.1586  0.1002
  0.1828  0.0716  0.5091 -0.2263 -0.0523
 -0.0926  0.1586 -0.2263  0.4385  0.0764
 -0.0261  0.1002 -0.0523  0.0764  0.2140
spin component  2
  0.1584 -0.0158 -0.0409  0.0174 -0.0245
 -0.0158  0.0851 -0.0123 -0.0220 -0.0034
 -0.0409 -0.0123  0.1156  0.0353  0.0133
  0.0174 -0.0220  0.0353  0.1393 -0.0140
 -0.0245 -0.0034  0.0133 -0.0140  0.1254
```

The traces are 2.1965 + 0.6238 = 2.8203.

Self-consistent, with LDAUU = -0.05 and LDAUJ = -0.05:

```
DAV:   9    -0.344296373650E+03   -0.16691E-07   -0.64443E-07  3860   0.104E-02    0.352E-03
DAV:  10    -0.344296373107E+03    0.54340E-06   -0.39599E-07  3840   0.105E-02
   1 F= -.34429637E+03 E0= -.34429636E+03  d E =-.228073E-04  mag=    19.0000

spin component  1
  0.3461  0.1328  0.1827 -0.0923 -0.0271
  0.1328  0.6858  0.0717  0.1582  0.1013
  0.1827  0.0717  0.5084 -0.2266 -0.0530
 -0.0923  0.1582 -0.2266  0.4376  0.0774
 -0.0271  0.1013 -0.0530  0.0774  0.2120
spin component  2
  0.1576 -0.0158 -0.0407  0.0173 -0.0245
 -0.0158  0.0846 -0.0123 -0.0219 -0.0034
 -0.0407 -0.0123  0.1150  0.0352  0.0133
  0.0173 -0.0219  0.0352  0.1386 -0.0140
 -0.0245 -0.0034  0.0133 -0.0140  0.1247
```

The traces are 2.1899 + 0.6205 = 2.8104.

With the density held, and LDAUU = 0.1 and LDAUJ = -0.1:

```
DAV:   5    -0.344595484519E+03   -0.79992E-07   -0.79813E-07  3360   0.124E-02
DAV:   6    -0.344595484576E+03   -0.57044E-07   -0.56863E-07  3360   0.961E-03
   1 F= -.34459548E+03 E0= -.34459538E+03  d E =-.209713E-03  mag=    19.0000

 total charge
# of ion       s       p       d       f       tot
    1        2.087   6.011   2.786   0.077  10.961
   31        2.088   6.022   2.734   0.081  10.925
   32        2.089   6.022   2.741   0.079  10.931
   33        2.088   6.022   2.737   0.081  10.928
   34        2.087   6.011   2.777   0.077  10.953

 magnetization (x)
# of ion       s       p       d       f       tot
    1        0.006  -0.005   1.585   0.002   1.589
   31        0.006  -0.004   1.520   0.003   1.526
   32        0.007  -0.003   1.551   0.003   1.557
   33        0.006  -0.004   1.523   0.003   1.529
   34        0.007  -0.005   1.559   0.002   1.563
```

With the density held, and LDAUU = -0.1 and LDAUJ = 0.1:

```
DAV:   5    -0.344281191194E+03   -0.88607E-07   -0.89003E-07  3360   0.129E-02
DAV:   6    -0.344281191258E+03   -0.63679E-07   -0.63589E-07  3360   0.101E-02
   1 F= -.34428119E+03 E0= -.34428119E+03  d E =-.331589E-05  mag=    19.0000

 total charge
# of ion       s       p       d       f       tot
    1        2.087   6.011   2.768   0.077  10.943
   31        2.088   6.022   2.745   0.081  10.936
   32        2.089   6.022   2.741   0.079  10.931
   33        2.088   6.022   2.743   0.081  10.934
   34        2.087   6.011   2.774   0.077  10.950

 magnetization (x)
# of ion       s       p       d       f       tot
    1        0.006  -0.005   1.533   0.002   1.537
   31        0.006  -0.004   1.531   0.003   1.537
   32        0.007  -0.003   1.551   0.003   1.558
   33        0.006  -0.004   1.529   0.003   1.535
   34        0.006  -0.005   1.557   0.002   1.561
```

Self-consistent, with LDAUU = 0.1 and LDAUJ = -0.1:

```
DAV:   9    -0.344595623269E+03    0.71869E-06   -0.72032E-07  4010   0.115E-02    0.455E-03
DAV:  10    -0.344595622648E+03    0.62082E-06   -0.14131E-06  4630   0.142E-02
   1 F= -.34459562E+03 E0= -.34459558E+03  d E =-.895479E-04  mag=    19.0000

spin component  1
  0.3511  0.1305  0.1827 -0.0931 -0.0237
  0.1305  0.6894  0.0713  0.1589  0.0979
  0.1827  0.0713  0.5104 -0.2257 -0.0511
 -0.0931  0.1589 -0.2257  0.4401  0.0746
 -0.0237  0.0979 -0.0511  0.0746  0.2190
spin component  2
  0.1551 -0.0155 -0.0403  0.0173 -0.0247
 -0.0155  0.0827 -0.0122 -0.0217 -0.0031
 -0.0403 -0.0122  0.1131  0.0349  0.0132
  0.0173 -0.0217  0.0349  0.1363 -0.0138
 -0.0247 -0.0031  0.0132 -0.0138  0.1218
```

The traces are 2.2100 + 0.6090 = 2.8190.

Self-consistent, with LDAUU = -0.1 and LDAUJ = 0.1:

```
DAV:  10    -0.344281401358E+03   -0.87592E-06   -0.11908E-06  3910   0.132E-02    0.508E-03
DAV:  11    -0.344281401812E+03   -0.45423E-06   -0.95196E-07  4150   0.107E-02
   1 F= -.34428140E+03 E0= -.34428140E+03  d E =-.806755E-05  mag=    19.0000

spin component  1
  0.3427  0.1343  0.1827 -0.0917 -0.0291
  0.1343  0.6834  0.0719  0.1578  0.1035
  0.1827  0.0719  0.5072 -0.2272 -0.0542
 -0.0917  0.1578 -0.2272  0.4358  0.0793
 -0.0291  0.1035 -0.0542  0.0793  0.2077
spin component  2
  0.1610 -0.0161 -0.0413  0.0175 -0.0242
 -0.0161  0.0870 -0.0124 -0.0222 -0.0039
 -0.0413 -0.0124  0.1176  0.0356  0.0135
  0.0175 -0.0222  0.0356  0.1417 -0.0142
 -0.0242 -0.0039  0.0135 -0.0142  0.1284
```

The traces are 2.1768 + 0.6357 = 2.8125.

For shifts of ±0.1 eV, χ₀ = (2.803 − 2.751) / 0.2 = 0.26000 and χ = (2.8250 − 2.8058) / 0.2 = 0.09600 electrons per eV. So U = 1/χ − 1/χ₀ = 10.42 − 3.85 = 6.57 eV, which the rounding of the printed numbers leaves uncertain by 0.08.

The energy falls by Nα + χα²/2, so the last cycles' energies give the same quantities by another road: χ₀ = (2 × (-344.4370201) − (-344.7199291) − (-344.1567467)) / 0.1² = 0.26357, and χ = (2 × (-344.4370196) − (-344.7190347) − (-344.1559667)) / 0.1² = 0.09621. From these U = 6.60 eV.

For shifts of ±0.05 eV, χ₀ = (2.789 − 2.763) / 0.1 = 0.26000 and χ = (2.8203 − 2.8104) / 0.1 = 0.09900 electrons per eV. So U = 1/χ − 1/χ₀ = 10.10 − 3.85 = 6.25 eV, which the rounding of the printed numbers leaves uncertain by 0.14.

The energy falls by Nα + χα²/2, so the last cycles' energies give the same quantities by another road: χ₀ = (2 × (-344.4370201) − (-344.5781217) − (-344.2965730)) / 0.05² = 0.26185, and χ = (2 × (-344.4370196) − (-344.5779076) − (-344.2963731)) / 0.05² = 0.09658. From these U = 6.54 eV.

For Hund's J the two spins are counted apart. With the density held they are half the sum and half the difference of the charge and the moment.

| Run | Lowering of ↑ (eV) | Of ↓ (eV) | ↑ electrons | ↓ electrons |
| --- | --- | --- | --- | --- |
| bare | 0.1 | 0.1 | 2.1855 | 0.6175 |
| bare | -0.1 | -0.1 | 2.1505 | 0.6005 |
| bare | 0.1 | -0.1 | 2.1855 | 0.6005 |
| bare | -0.1 | 0.1 | 2.1505 | 0.6175 |
| screened | 0.1 | 0.1 | 2.1997 | 0.6253 |
| screened | -0.1 | -0.1 | 2.1867 | 0.6191 |
| screened | 0.1 | -0.1 | 2.2100 | 0.6090 |
| screened | -0.1 | 0.1 | 2.1768 | 0.6357 |

Half the sum of the two kinds of shift's slopes is the answer to ↑ alone, and half their difference that to ↓ alone. With a row for each spin that answers and a column for each that is shifted, χ₀ = [[0.1750, 0.0000], [0.0000, 0.0850]] and χ = [[0.1155, -0.0505], [-0.0513, 0.0823]]. Then f = χ⁻¹ − χ₀⁻¹ = [[6.19, 7.31], [7.41, 4.95]] eV, and J = (f↑↓ + f↓↑ − f↑↑ − f↓↓) / 4 = 0.90 eV. With no numerical error f↑↓ and f↓↑ would be equal. That formula weighs the two spins equally. Under opposite shifts they really change by a = 0.1660 and b = -0.1335 per eV, and with those weights J = −((f↑↑ − f↓↑)a + (f↑↓ − f↓↓)b) / (2(a − b)) = 0.87 eV. The latter is the one quoted, and moving the printed numbers at random by their rounding moves it by 0.042 eV.

#### Mo (atom 33), in a cell of 68 atoms

The cell is the primitive one repeated 2×1×1, which puts the shifted atom's nearest image 7.42 Å away, and the k-mesh is 2×2×2. The shifted atom is made a species of its own, so these outputs number the ions anew, with it as ion 1. Of the other Mo, ion 60 lies 4.1 Å from it, ion 61 lies 7.32 Å from it, ion 62 lies 5.05 Å from it, ion 63 lies 5.49 Å from it, ion 64 lies 4.74 Å from it, ion 65 lies 5.38 Å from it, ion 66 lies 5.13 Å from it, ion 67 lies 5.04 Å from it, ion 68 lies 3.32 Å from it.

The main lines of the ground state's input and its cycles, both from its last start if it needed several, the shell's occupation matrix for each spin, and the charges and moments:

```
ENCUT = 500
LASPH = True
LMAXMIX = 6
EDIFF = 2.0399999999999998e-05
ISMEAR = 0
SIGMA = 0.03
ISPIN = 2
METAGGA = R2SCAN
LDAU = True
LDAUTYPE = 3
LDAUL = 2 -1 -1 2
LDAUU = 0 0 0 0
LDAUJ = 0 0 0 0
ISTART = 1
ICHARG = 0
```

```
       N       E                     dE             d eps       ncg     rms          rms(c)
DAV:   1    -0.689290300213E+03   -0.68929E+03   -0.72551E-06  8460   0.215E-02    0.132E-03
DAV:   2    -0.689290300775E+03   -0.56153E-06   -0.19878E-06  7470   0.153E-02    0.133E-03
DAV:   3    -0.689290301081E+03   -0.30625E-06   -0.13899E-06  7605   0.108E-02    0.124E-03
DAV:   4    -0.689290301250E+03   -0.16929E-06   -0.10992E-06  7470   0.105E-02    0.117E-03
DAV:   5    -0.689290301356E+03   -0.10565E-06   -0.88066E-07  7455   0.840E-03
   1 F= -.68929030E+03 E0= -.68929016E+03  d E =-.287170E-03  mag=    38.0000
```

```
spin component  1
  0.3487  0.1294  0.1838 -0.0956 -0.0247
  0.1294  0.6897  0.0713  0.1601  0.0936
  0.1838  0.0713  0.5069 -0.2258 -0.0501
 -0.0956  0.1601 -0.2258  0.4386  0.0731
 -0.0247  0.0936 -0.0501  0.0731  0.2126
spin component  2
  0.1577 -0.0151 -0.0402  0.0178 -0.0249
 -0.0151  0.0851 -0.0118 -0.0215 -0.0026
 -0.0402 -0.0118  0.1162  0.0355  0.0127
  0.0178 -0.0215  0.0355  0.1365 -0.0139
 -0.0249 -0.0026  0.0127 -0.0139  0.1242
```

```
 total charge
# of ion       s       p       d       f       tot
    1        2.087   6.011   2.776   0.077  10.951
   60        2.089   6.022   2.739   0.081  10.931
   61        2.089   6.022   2.739   0.079  10.929
   62        2.089   6.022   2.739   0.081  10.931
   63        2.087   6.011   2.776   0.077  10.951
   64        2.089   6.022   2.739   0.081  10.931
   65        2.089   6.022   2.739   0.079  10.929
   66        2.089   6.022   2.739   0.081  10.931
   67        2.087   6.011   2.776   0.077  10.951
   68        2.087   6.011   2.776   0.077  10.951

 magnetization (x)
# of ion       s       p       d       f       tot
    1        0.007  -0.005   1.563   0.002   1.568
   60        0.006  -0.004   1.522   0.003   1.527
   61        0.007  -0.003   1.552   0.003   1.559
   62        0.006  -0.004   1.522   0.003   1.527
   63        0.007  -0.005   1.563   0.002   1.568
   64        0.006  -0.004   1.522   0.003   1.527
   65        0.007  -0.003   1.552   0.003   1.559
   66        0.006  -0.004   1.522   0.003   1.527
   67        0.007  -0.005   1.563   0.002   1.568
   68        0.007  -0.005   1.563   0.002   1.568
```

The two traces add to 2.1965 + 0.6197 = 2.8162 d electrons. The table of charges is a slightly different projection, and has 2.776. A run with the density held has this input, and a self-consistent one ICHARG = 1 in place of 11:

```
ENCUT = 500
LASPH = True
LMAXMIX = 6
EDIFF = 2.0399999999999998e-05
ISMEAR = 0
SIGMA = 0.03
ISPIN = 2
METAGGA = R2SCAN
LDAU = True
LDAUTYPE = 3
LDAUL = 2 -1 -1 2
LDAUU = 0.1 0.0 0.0 0.0
LDAUJ = 0.1 0.0 0.0 0.0
ISTART = 1
ICHARG = 11
```

With the density held, and LDAUU = 0 and LDAUJ = 0, which should give back the ground state:

```
DAV:   5    -0.689290305012E+03   -0.55748E-07   -0.55512E-07  7230   0.681E-03
DAV:   6    -0.689290305057E+03   -0.45256E-07   -0.45631E-07  7185   0.773E-03
   1 F= -.68929031E+03 E0= -.68929016E+03  d E =-.287488E-03  mag=    38.0000

 total charge
# of ion       s       p       d       f       tot
    1        2.087   6.011   2.776   0.077  10.951
   60        2.089   6.022   2.739   0.081  10.931
   61        2.089   6.022   2.739   0.079  10.929
   62        2.089   6.022   2.739   0.081  10.931
   63        2.087   6.011   2.776   0.077  10.951
   64        2.089   6.022   2.739   0.081  10.931
   65        2.089   6.022   2.739   0.079  10.929
   66        2.089   6.022   2.739   0.081  10.931
   67        2.087   6.011   2.776   0.077  10.951
   68        2.087   6.011   2.776   0.077  10.951

 magnetization (x)
# of ion       s       p       d       f       tot
    1        0.007  -0.005   1.563   0.002   1.568
   60        0.006  -0.004   1.522   0.003   1.527
   61        0.007  -0.003   1.552   0.003   1.559
   62        0.006  -0.004   1.522   0.003   1.527
   63        0.007  -0.005   1.563   0.002   1.568
   64        0.006  -0.004   1.522   0.003   1.527
   65        0.007  -0.003   1.552   0.003   1.559
   66        0.006  -0.004   1.522   0.003   1.527
   67        0.007  -0.005   1.563   0.002   1.568
   68        0.007  -0.005   1.563   0.002   1.568
```

With the density held, and LDAUU = 0.1 and LDAUJ = 0.1:

```
DAV:   5    -0.689573519578E+03   -0.16818E-06   -0.16790E-06  7245   0.133E-02
DAV:   6    -0.689573519704E+03   -0.12593E-06   -0.12552E-06  7185   0.103E-02
   1 F= -.68957352E+03 E0= -.68957306E+03  d E =-.921986E-03  mag=    38.0000

 total charge
# of ion       s       p       d       f       tot
    1        2.087   6.011   2.809   0.077  10.984
   60        2.089   6.022   2.730   0.081  10.922
   61        2.089   6.022   2.739   0.079  10.929
   62        2.089   6.022   2.738   0.081  10.930
   63        2.087   6.011   2.776   0.077  10.951
   64        2.089   6.022   2.738   0.081  10.930
   65        2.089   6.022   2.739   0.079  10.929
   66        2.089   6.022   2.734   0.081  10.925
   67        2.087   6.011   2.776   0.077  10.951
   68        2.087   6.011   2.781   0.077  10.956

 magnetization (x)
# of ion       s       p       d       f       tot
    1        0.007  -0.005   1.579   0.002   1.583
   60        0.006  -0.004   1.513   0.003   1.518
   61        0.007  -0.003   1.552   0.003   1.559
   62        0.006  -0.004   1.521   0.003   1.526
   63        0.007  -0.005   1.563   0.002   1.567
   64        0.006  -0.004   1.521   0.003   1.526
   65        0.007  -0.003   1.552   0.003   1.559
   66        0.006  -0.004   1.517   0.003   1.522
   67        0.007  -0.005   1.563   0.002   1.567
   68        0.007  -0.005   1.568   0.002   1.572
```

With the density held, and LDAUU = -0.1 and LDAUJ = -0.1:

```
DAV:   5    -0.689010051041E+03   -0.16254E-06   -0.16279E-06  7290   0.132E-02
DAV:   6    -0.689010051163E+03   -0.12247E-06   -0.12232E-06  7185   0.102E-02
   1 F= -.68901005E+03 E0= -.68900995E+03  d E =-.200275E-03  mag=    38.0000

 total charge
# of ion       s       p       d       f       tot
    1        2.087   6.011   2.750   0.077  10.925
   60        2.089   6.022   2.744   0.081  10.936
   61        2.089   6.022   2.739   0.079  10.929
   62        2.089   6.022   2.739   0.081  10.931
   63        2.087   6.011   2.776   0.077  10.951
   64        2.089   6.022   2.739   0.081  10.931
   65        2.089   6.022   2.739   0.079  10.929
   66        2.089   6.022   2.742   0.081  10.934
   67        2.087   6.011   2.777   0.077  10.952
   68        2.087   6.011   2.774   0.077  10.949

 magnetization (x)
# of ion       s       p       d       f       tot
    1        0.007  -0.005   1.554   0.002   1.558
   60        0.006  -0.004   1.528   0.003   1.533
   61        0.007  -0.003   1.552   0.003   1.559
   62        0.006  -0.004   1.523   0.003   1.528
   63        0.007  -0.005   1.564   0.002   1.568
   64        0.006  -0.004   1.523   0.003   1.528
   65        0.007  -0.003   1.552   0.003   1.559
   66        0.006  -0.004   1.525   0.003   1.530
   67        0.007  -0.005   1.564   0.002   1.568
   68        0.007  -0.005   1.562   0.002   1.566
```

Self-consistent, with LDAUU = 0.1 and LDAUJ = 0.1:

```
DAV:   9    -0.689572417829E+03   -0.46751E-05   -0.10804E-05  7185   0.273E-02    0.727E-03
DAV:  10    -0.689572421113E+03   -0.32837E-05   -0.67254E-06  7185   0.290E-02
   1 F= -.68957242E+03 E0= -.68957225E+03  d E =-.338159E-03  mag=    38.0000

spin component  1
  0.3502  0.1286  0.1838 -0.0958 -0.0236
  0.1286  0.6911  0.0712  0.1603  0.0925
  0.1838  0.0712  0.5076 -0.2256 -0.0497
 -0.0958  0.1603 -0.2256  0.4394  0.0724
 -0.0236  0.0925 -0.0497  0.0724  0.2152
spin component  2
  0.1584 -0.0151 -0.0403  0.0179 -0.0249
 -0.0151  0.0855 -0.0119 -0.0215 -0.0026
 -0.0403 -0.0119  0.1167  0.0356  0.0127
  0.0179 -0.0215  0.0356  0.1371 -0.0139
 -0.0249 -0.0026  0.0127 -0.0139  0.1248
```

The traces are 2.2035 + 0.6225 = 2.8260.

Self-consistent, with LDAUU = -0.1 and LDAUJ = -0.1:

```
DAV:   9    -0.689009164917E+03    0.34147E-05   -0.72954E-06  7185   0.249E-02    0.765E-03
DAV:  10    -0.689009161713E+03    0.32038E-05   -0.62844E-06  7185   0.264E-02
   1 F= -.68900916E+03 E0= -.68900903E+03  d E =-.258766E-03  mag=    38.0000

spin component  1
  0.3472  0.1301  0.1838 -0.0953 -0.0258
  0.1301  0.6884  0.0713  0.1599  0.0948
  0.1838  0.0713  0.5062 -0.2260 -0.0506
 -0.0953  0.1599 -0.2260  0.4378  0.0739
 -0.0258  0.0948 -0.0506  0.0739  0.2103
spin component  2
  0.1570 -0.0150 -0.0401  0.0177 -0.0248
 -0.0150  0.0847 -0.0118 -0.0214 -0.0027
 -0.0401 -0.0118  0.1156  0.0354  0.0128
  0.0177 -0.0214  0.0354  0.1359 -0.0139
 -0.0248 -0.0027  0.0128 -0.0139  0.1235
```

The traces are 2.1899 + 0.6167 = 2.8066.

With the density held, and LDAUU = 0.1 and LDAUJ = -0.1:

```
DAV:   5    -0.689449566423E+03   -0.17133E-06   -0.17121E-06  7275   0.135E-02
DAV:   6    -0.689449566551E+03   -0.12804E-06   -0.12817E-06  7185   0.105E-02
   1 F= -.68944957E+03 E0= -.68944911E+03  d E =-.921986E-03  mag=    38.0000

 total charge
# of ion       s       p       d       f       tot
    1        2.087   6.011   2.792   0.077  10.967
   60        2.089   6.022   2.730   0.081  10.922
   61        2.089   6.022   2.739   0.079  10.929
   62        2.089   6.022   2.738   0.081  10.930
   63        2.087   6.011   2.776   0.077  10.951
   64        2.089   6.022   2.738   0.081  10.930
   65        2.089   6.022   2.739   0.079  10.929
   66        2.089   6.022   2.734   0.081  10.925
   67        2.087   6.011   2.776   0.077  10.951
   68        2.087   6.011   2.781   0.077  10.956

 magnetization (x)
# of ion       s       p       d       f       tot
    1        0.007  -0.005   1.596   0.002   1.600
   60        0.006  -0.004   1.513   0.003   1.518
   61        0.007  -0.003   1.552   0.003   1.559
   62        0.006  -0.004   1.521   0.003   1.526
   63        0.007  -0.005   1.563   0.002   1.567
   64        0.006  -0.004   1.521   0.003   1.526
   65        0.007  -0.003   1.552   0.003   1.559
   66        0.006  -0.004   1.517   0.003   1.522
   67        0.007  -0.005   1.563   0.002   1.567
   68        0.007  -0.005   1.568   0.002   1.572
```

With the density held, and LDAUU = -0.1 and LDAUJ = 0.1:

```
DAV:   5    -0.689134004195E+03   -0.15921E-06   -0.15948E-06  7260   0.130E-02
DAV:   6    -0.689134004315E+03   -0.11995E-06   -0.11967E-06  7185   0.101E-02
   1 F= -.68913400E+03 E0= -.68913390E+03  d E =-.200275E-03  mag=    38.0000

 total charge
# of ion       s       p       d       f       tot
    1        2.087   6.011   2.767   0.077  10.942
   60        2.089   6.022   2.744   0.081  10.936
   61        2.089   6.022   2.739   0.079  10.929
   62        2.089   6.022   2.739   0.081  10.931
   63        2.087   6.011   2.776   0.077  10.951
   64        2.089   6.022   2.739   0.081  10.931
   65        2.089   6.022   2.739   0.079  10.929
   66        2.089   6.022   2.742   0.081  10.934
   67        2.087   6.011   2.777   0.077  10.952
   68        2.087   6.011   2.774   0.077  10.949

 magnetization (x)
# of ion       s       p       d       f       tot
    1        0.007  -0.005   1.537   0.002   1.541
   60        0.006  -0.004   1.528   0.003   1.533
   61        0.007  -0.003   1.552   0.003   1.559
   62        0.006  -0.004   1.523   0.003   1.528
   63        0.007  -0.005   1.564   0.002   1.568
   64        0.006  -0.004   1.523   0.003   1.528
   65        0.007  -0.003   1.552   0.003   1.559
   66        0.006  -0.004   1.525   0.003   1.530
   67        0.007  -0.005   1.564   0.002   1.568
   68        0.007  -0.005   1.562   0.002   1.566
```

Self-consistent, with LDAUU = 0.1 and LDAUJ = -0.1:

```
DAV:   9    -0.689449559014E+03   -0.17254E-05   -0.12464E-05  7770   0.301E-02    0.107E-02
DAV:  10    -0.689449560519E+03   -0.15058E-05   -0.97833E-06  7320   0.328E-02
   1 F= -.68944956E+03 E0= -.68944931E+03  d E =-.497845E-03  mag=    38.0000

spin component  1
  0.3527  0.1274  0.1835 -0.0960 -0.0215
  0.1274  0.6927  0.0711  0.1603  0.0907
  0.1835  0.0711  0.5087 -0.2252 -0.0492
 -0.0960  0.1603 -0.2252  0.4405  0.0714
 -0.0215  0.0907 -0.0492  0.0714  0.2200
spin component  2
  0.1547 -0.0147 -0.0398  0.0177 -0.0252
 -0.0147  0.0829 -0.0118 -0.0212 -0.0022
 -0.0398 -0.0118  0.1138  0.0351  0.0126
  0.0177 -0.0212  0.0351  0.1339 -0.0137
 -0.0252 -0.0022  0.0126 -0.0137  0.1208
```

The traces are 2.2146 + 0.6061 = 2.8207.

Self-consistent, with LDAUU = -0.1 and LDAUJ = 0.1:

```
DAV:   9    -0.689134164084E+03    0.58083E-06   -0.12594E-05  7530   0.297E-02    0.892E-03
DAV:  10    -0.689134164394E+03   -0.31037E-06   -0.80491E-06  7185   0.322E-02
   1 F= -.68913416E+03 E0= -.68913404E+03  d E =-.251187E-03  mag=    38.0000

spin component  1
  0.3447  0.1312  0.1841 -0.0951 -0.0275
  0.1312  0.6867  0.0714  0.1598  0.0963
  0.1841  0.0714  0.5051 -0.2265 -0.0512
 -0.0951  0.1598 -0.2265  0.4366  0.0750
 -0.0275  0.0963 -0.0512  0.0750  0.2063
spin component  2
  0.1608 -0.0154 -0.0406  0.0179 -0.0246
 -0.0154  0.0873 -0.0119 -0.0217 -0.0031
 -0.0406 -0.0119  0.1186  0.0359  0.0129
  0.0179 -0.0217  0.0359  0.1392 -0.0143
 -0.0246 -0.0031  0.0129 -0.0143  0.1276
```

The traces are 2.1794 + 0.6335 = 2.8129.

For shifts of ±0.1 eV, χ₀ = (2.809 − 2.750) / 0.2 = 0.29500 and χ = (2.8260 − 2.8066) / 0.2 = 0.09700 electrons per eV. So U = 1/χ − 1/χ₀ = 10.31 − 3.39 = 6.92 eV, which the rounding of the printed numbers leaves uncertain by 0.07.

The energy falls by Nα + χα²/2, so the last cycles' energies give the same quantities by another road: χ₀ = (2 × (-689.2903051) − (-689.5735197) − (-689.0100512)) / 0.1² = 0.29608, and χ = (2 × (-689.2903014) − (-689.5724211) − (-689.0091617)) / 0.1² = 0.09801. From these U = 6.83 eV.

For Hund's J the two spins are counted apart. With the density held they are half the sum and half the difference of the charge and the moment.

| Run | Lowering of ↑ (eV) | Of ↓ (eV) | ↑ electrons | ↓ electrons |
| --- | --- | --- | --- | --- |
| bare | 0.1 | 0.1 | 2.1940 | 0.6150 |
| bare | -0.1 | -0.1 | 2.1520 | 0.5980 |
| bare | 0.1 | -0.1 | 2.1940 | 0.5980 |
| bare | -0.1 | 0.1 | 2.1520 | 0.6150 |
| screened | 0.1 | 0.1 | 2.2035 | 0.6225 |
| screened | -0.1 | -0.1 | 2.1899 | 0.6167 |
| screened | 0.1 | -0.1 | 2.2146 | 0.6061 |
| screened | -0.1 | 0.1 | 2.1794 | 0.6335 |

Half the sum of the two kinds of shift's slopes is the answer to ↑ alone, and half their difference that to ↓ alone. With a row for each spin that answers and a column for each that is shifted, χ₀ = [[0.2100, 0.0000], [0.0000, 0.0850]] and χ = [[0.1220, -0.0540], [-0.0540, 0.0830]]. Then f = χ⁻¹ − χ₀⁻¹ = [[6.75, 7.49], [7.49, 5.16]] eV, and J = (f↑↓ + f↓↑ − f↑↑ − f↓↓) / 4 = 0.77 eV. With no numerical error f↑↓ and f↓↑ would be equal. That formula weighs the two spins equally. Under opposite shifts they really change by a = 0.1760 and b = -0.1370 per eV, and with those weights J = −((f↑↑ − f↓↑)a + (f↑↓ − f↓↓)b) / (2(a − b)) = 0.72 eV. The latter is the one quoted, and moving the printed numbers at random by their rounding moves it by 0.038 eV.

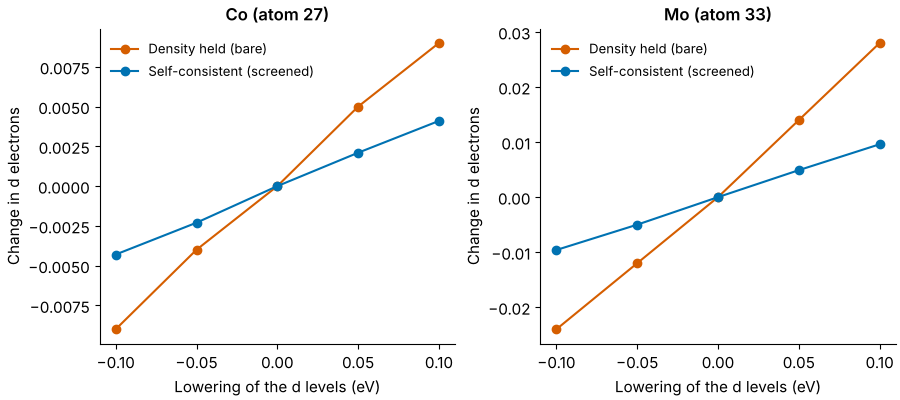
The electrons that one atom's shell gains as its levels are lowered, in the cell of 34 atoms. U is the inverse slope of the screened line less that of the bare one.

#### Results of the linear response

Co (atom 27) has U = 11.66 eV in the cell of 68 atoms, from the energies, since the counts have too few digits. Its errors are 1.27 eV from the difference between counts and energies, 0.06 eV from halving the shift (by the energies), 0.22 eV from the change from the smaller cell, or 1.29 eV in quadrature.

Mo (atom 33) has U = 6.92 eV in the cell of 68 atoms, from the counts. Its errors are 0.07 eV from the printed digits, 0.09 eV from the difference between counts and energies, 0.06 eV from halving the shift (by the energies), 0.35 eV from the change from the smaller cell, or 0.37 eV in quadrature. Its J is 0.72 ± 0.16 eV, with 0.04 from the printed digits, 0.05 from the weighting of the spins, 0.15 from the cell.

### The U that is adopted

All of this crystal's polymorphs share one U for each element, so that their results can be compared. It was fixed on polymorph S73, and is rounded to 0.1 eV. Co takes the U that matches HSE06's moment, since a d shell's sharing of electrons with its neighbours sets bond lengths and magnetic couplings. Mo takes the lowest U that gives half of HSE06's gap, which by convention is the least that a shell is given.

| Element | U (eV) | Fixed by |
| --- | --- | --- |
| Co | 2.5 | HSE06's moment |
| Mo | 1.3 | half of HSE06's gap |

That U was fixed without the runs above, on state S73 of polymorph S73, which gave this scan.

A hybrid functional removes part of the same self-interaction error as a U does, with no parameter for each element. So one way to fix U is to ask at which value r²SCAN+U leaves the same moment on the open shell as HSE06 does. That moment measures how far the shell's electrons are shared with its neighbours. All these runs have the cell of 34 atoms, a 2×2×2 k-mesh and a cutoff of 500 eV, so that they can be compared directly. The U has Dudarev's form, in which it stands for U − J, and is the same on every open shell. Every run starts from the orbitals at U = 4 eV, directly or through its neighbours in U, and is restarted if it doesn't settle, sometimes from free atoms. The inputs shown are excerpts, and the cycles shown are the last start's last. HSE06 has PRECFOCK = Fast. In the tables of moments, ion 27 is Co, ion 28 is Co, ion 29 is Co, ion 30 is Mo, ion 31 is Mo, ion 32 is Mo, ion 33 is Mo, ion 34 is Mo.

#### r²SCAN+U at U = 0 eV, in state S73

```
DAV:  17    -0.344532518496E+03   -0.77167E-04   -0.17560E-04  5880   0.838E-02    0.661E-02
DAV:  18    -0.344532516921E+03    0.15751E-05   -0.42821E-05  4740   0.635E-02
   1 F= -.34453252E+03 E0= -.34453252E+03  d E =-.380886E-11  mag=    18.9998

 magnetization (x)
# of ion       s       p       d       f       tot
   27        0.009   0.009   2.712   0.000   2.730
   28        0.009   0.008   2.722   0.000   2.739
   29        0.008   0.009   2.715   0.000   2.732
   30        0.007  -0.003   1.566   0.002   1.572
   31        0.007  -0.002   1.546   0.002   1.553
   32        0.008  -0.003   1.537   0.003   1.545
   33        0.007  -0.003   1.538   0.003   1.544
   34        0.007  -0.002   1.565   0.002   1.573
```

| Spin | Highest filled level (eV) | Lowest empty level (eV) |
| --- | --- | --- |
| 1 | 3.0804 | 3.5025 |
| 2 | 2.7763 | 4.3099 |

The gap is 3.5025 − (3.0804) = 0.4221 eV.

#### r²SCAN+U at U = 2 eV, in state S73

```
DAV:  14    -0.336550506081E+03   -0.16195E-03   -0.39909E-04  5280   0.198E-01    0.599E-02
DAV:  15    -0.336550497721E+03    0.83592E-05   -0.44767E-05  4680   0.732E-02
   1 F= -.33655050E+03 E0= -.33655050E+03  d E =-.520919E-93  mag=    19.0000

 magnetization (x)
# of ion       s       p       d       f       tot
   27        0.008   0.009   2.745   0.000   2.763
   28        0.008   0.009   2.750   0.000   2.768
   29        0.008   0.009   2.748   0.000   2.765
   30        0.007  -0.003   1.591   0.002   1.597
   31        0.007  -0.002   1.578   0.002   1.585
   32        0.008  -0.003   1.576   0.003   1.584
   33        0.007  -0.003   1.571   0.003   1.577
   34        0.007  -0.002   1.590   0.002   1.597
```

| Spin | Highest filled level (eV) | Lowest empty level (eV) |
| --- | --- | --- |
| 1 | 2.5547 | 3.8297 |
| 2 | 2.2504 | 4.7715 |

The gap is 3.8297 − (2.5547) = 1.2750 eV.

#### r²SCAN+U at U = 4 eV, in state S73

```
ENCUT = 500
LASPH = True
LMAXMIX = 6
EDIFF = 3.4e-05
ISMEAR = 0
SIGMA = 0.03
ISPIN = 2
LDAU = True
LDAUTYPE = 2
LDAUL = -1 2 2
LDAUU = 0 4 4
LDAUJ = 0 0 0
METAGGA = R2SCAN
ISTART = 0
ICHARG = 2
```

```
DAV:  39    -0.329046425010E+03   -0.51560E-03   -0.91676E-04  7365   0.522E-01    0.804E-02
DAV:  40    -0.329046451174E+03   -0.26164E-04   -0.31120E-04  6675   0.334E-01
   1 F= -.32904645E+03 E0= -.32904645E+03  d E =-.749643E-16  mag=    19.0000

 magnetization (x)
# of ion       s       p       d       f       tot
   27        0.008   0.009   2.772   0.000   2.790
   28        0.008   0.009   2.774   0.000   2.792
   29        0.008   0.009   2.773   0.000   2.791
   30        0.007  -0.003   1.615   0.002   1.622
   31        0.007  -0.002   1.605   0.002   1.613
   32        0.008  -0.003   1.605   0.003   1.613
   33        0.007  -0.003   1.601   0.003   1.608
   34        0.007  -0.002   1.614   0.002   1.622
```

| Spin | Highest filled level (eV) | Lowest empty level (eV) |
| --- | --- | --- |
| 1 | 2.0261 | 4.2162 |
| 2 | 1.6854 | 5.2302 |

The gap is 4.2162 − (2.0261) = 2.1901 eV.

#### r²SCAN+U at U = 6 eV, in state S73

```
DAV:  10    -0.321968338987E+03    0.47157E-04   -0.12567E-04  6480   0.227E-01    0.735E-02
DAV:  11    -0.321968350184E+03   -0.11197E-04   -0.16706E-04  6300   0.167E-01
   1 F= -.32196835E+03 E0= -.32196835E+03  d E =-.441601E-40  mag=    19.0000

 magnetization (x)
# of ion       s       p       d       f       tot
   27        0.008   0.009   2.793   0.000   2.811
   28        0.008   0.009   2.794   0.000   2.812
   29        0.008   0.009   2.794   0.000   2.812
   30        0.007  -0.003   1.639   0.002   1.645
   31        0.007  -0.002   1.630   0.002   1.638
   32        0.008  -0.003   1.630   0.003   1.638
   33        0.007  -0.003   1.628   0.003   1.634
   34        0.007  -0.002   1.636   0.003   1.644
```

| Spin | Highest filled level (eV) | Lowest empty level (eV) |
| --- | --- | --- |
| 1 | 1.5270 | 4.6363 |
| 2 | 1.1411 | 5.7009 |

The gap is 4.6363 − (1.5270) = 3.1093 eV.

#### r²SCAN+U at U = 8 eV, in state S73

```
DAV:  10    -0.315278701515E+03   -0.99661E-04   -0.15730E-04  6690   0.230E-01    0.681E-02
DAV:  11    -0.315278731826E+03   -0.30311E-04   -0.12472E-04  5025   0.157E-01
   1 F= -.31527873E+03 E0= -.31527873E+03  d E =-.527082E-60  mag=    19.0000

 magnetization (x)
# of ion       s       p       d       f       tot
   27        0.008   0.009   2.810   0.000   2.828
   28        0.008   0.009   2.811   0.000   2.829
   29        0.008   0.009   2.811   0.000   2.829
   30        0.007  -0.002   1.659   0.003   1.667
   31        0.007  -0.002   1.651   0.003   1.659
   32        0.008  -0.003   1.652   0.003   1.660
   33        0.007  -0.003   1.651   0.003   1.658
   34        0.007  -0.001   1.656   0.003   1.664
```

| Spin | Highest filled level (eV) | Lowest empty level (eV) |
| --- | --- | --- |
| 1 | 1.0783 | 5.0873 |
| 2 | 0.6478 | 6.1837 |

The gap is 5.0873 − (1.0783) = 4.0090 eV.

#### r²SCAN+U at U = 10 eV, in state S73

```
DAV:  10    -0.308954738152E+03   -0.33466E-03   -0.34074E-04  9180   0.287E-01    0.695E-02
DAV:  11    -0.308954754093E+03   -0.15942E-04   -0.11877E-04  4830   0.172E-01
   1 F= -.30895475E+03 E0= -.30895475E+03  d E =-.347082E-62  mag=    19.0000

 magnetization (x)
# of ion       s       p       d       f       tot
   27        0.008   0.009   2.824   0.000   2.842
   28        0.008   0.009   2.825   0.000   2.843
   29        0.008   0.009   2.825   0.000   2.843
   30        0.007  -0.002   1.678   0.003   1.686
   31        0.008  -0.002   1.670   0.003   1.679
   32        0.008  -0.002   1.672   0.003   1.680
   33        0.007  -0.003   1.671   0.003   1.679
   34        0.007  -0.001   1.674   0.003   1.683
```

| Spin | Highest filled level (eV) | Lowest empty level (eV) |
| --- | --- | --- |
| 1 | 0.6968 | 5.5632 |
| 2 | 0.2380 | 6.6780 |

The gap is 5.5632 − (0.6968) = 4.8664 eV.

#### HSE06, in state S73

```
ENCUT = 500
LASPH = True
LMAXMIX = 6
EDIFF = 0.000136
ISMEAR = 0
SIGMA = 0.03
ISPIN = 2
GGA = PE
LHFCALC = True
HFSCREEN = 0.20787
PRECFOCK = Fast
ISTART = 1
ICHARG = 0
```

```
DAV:   8    -0.264878841106E+03   -0.61495E-04   -0.15724E-03  6570   0.281E-01    0.296E-01
DAV:   9    -0.264878954829E+03   -0.11372E-03   -0.12895E-03  6675   0.246E-01
   1 F= -.26487895E+03 E0= -.26487895E+03  d E =-.696208E-30  mag=    19.0000

 magnetization (x)
# of ion       s       p       d       f       tot
   27        0.007   0.008   2.753   0.000   2.768
   28        0.007   0.007   2.756   0.000   2.770
   29        0.006   0.008   2.754   0.000   2.769
   30        0.006  -0.002   1.577   0.002   1.583
   31        0.006  -0.001   1.565   0.002   1.573
   32        0.007  -0.001   1.562   0.002   1.570
   33        0.006  -0.002   1.555   0.002   1.562
   34        0.006  -0.000   1.575   0.002   1.583
```

| Spin | Highest filled level (eV) | Lowest empty level (eV) |
| --- | --- | --- |
| 1 | 2.0157 | 4.0044 |
| 2 | 1.2548 | 4.8461 |

The gap is 4.0044 − (2.0157) = 1.9887 eV.

#### Matching, in state S73

The gap matches HSE06's at U = 2 + 2 × (1.9887 − 1.2750) / (2.1901 − 1.2750) = 3.56 eV. Between those runs, 0.1 eV of gap is worth 0.22 eV of U.

The gap reaches half of HSE06's at U = 0 + 2 × (0.9943 − 0.4221) / (1.2750 − 0.4221) = 1.34 eV. No shell that gets a U is given a lower one, so that the crystal stays clearly an insulator, as it is in HSE06.

Co's mean moment is 2.7543 μB in HSE06, and 2.7477 and 2.7730 at U = 2 and 4 eV. So U = 2 + 2 × (2.7543 − 2.7477) / (2.7730 − 2.7477) = 2.52 eV. Atom by atom the same working gives 2.59, 2.50, 2.48, and those that match have a standard deviation of 0.05 eV. The moment changes by 0.0126 μB per eV there, so its last printed digit is worth 0.08 eV. In quadrature these give ± 0.09 eV, which is numerical only.

Mo's mean moment is 1.5668 μB in HSE06, and 1.5504 and 1.5812 at U = 0 and 2 eV. So U = 0 + 2 × (1.5668 − 1.5504) / (1.5812 − 1.5504) = 1.06 eV. Atom by atom the same working gives 0.88, 1.19, 1.28, 1.03, 0.80, and those that match have a standard deviation of 0.18 eV. The moment changes by 0.0154 μB per eV there, so its last printed digit is worth 0.06 eV. In quadrature these give ± 0.19 eV, which is numerical only.

### Wall times of this state's scan and responses

```
VASP, r²SCAN+U at U = 4 eV, begun from free atoms: 34 atoms, 3×2×1 k-mesh, 172 s with any restarts, on 60 CPU cores (Intel(R) Xeon(R) Processor)
VASP, r²SCAN+U at U = 2 eV, begun from another U's orbitals: 34 atoms, 3×2×1 k-mesh, 132 s with any restarts, on 60 CPU cores (Intel(R) Xeon(R) Processor)
VASP, r²SCAN+U at U = 0 eV, begun from another U's orbitals: 34 atoms, 3×2×1 k-mesh, 78 s with any restarts, on 60 CPU cores (Intel(R) Xeon(R) Processor)
VASP, r²SCAN+U at U = 6 eV, begun from another U's orbitals: 34 atoms, 3×2×1 k-mesh, 80 s with any restarts, on 60 CPU cores (Intel(R) Xeon(R) Processor)
VASP, r²SCAN+U at U = 8 eV, begun from another U's orbitals: 34 atoms, 3×2×1 k-mesh, 49 s with any restarts, on 60 CPU cores (Intel(R) Xeon(R) Processor)
VASP, r²SCAN+U at U = 10 eV, begun from another U's orbitals: 34 atoms, 3×2×1 k-mesh, 69 s with any restarts, on 60 CPU cores (Intel(R) Xeon(R) Processor)
VASP, HSE06, begun from r²SCAN+U's orbitals: 34 atoms, 3×2×1 k-mesh, 3273 s with any restarts, on 60 CPU cores (Intel(R) Xeon(R) Processor)
VASP, r²SCAN's ground state, from free atoms: 34 atoms, 3×2×2 k-mesh, 1376 s with any restarts, on 60 CPU cores (Intel(R) Xeon(R) Processor)
VASP, r²SCAN, with the density held, after a shift of 0 eV on atom 27: 34 atoms, 3×2×2 k-mesh, 59 s with any restarts, on 60 CPU cores (Intel(R) Xeon(R) Processor)
VASP, r²SCAN, with the density held, after a shift of 0.1 eV on atom 27: 34 atoms, 3×2×2 k-mesh, 68 s with any restarts, on 60 CPU cores (Intel(R) Xeon(R) Processor)
VASP, r²SCAN, with the density held, after a shift of -0.1 eV on atom 27: 34 atoms, 3×2×2 k-mesh, 46 s with any restarts, on 60 CPU cores (Intel(R) Xeon(R) Processor)
VASP, r²SCAN, self-consistent, after a shift of 0.1 eV on atom 27: 34 atoms, 3×2×2 k-mesh, 146 s with any restarts, on 60 CPU cores (Intel(R) Xeon(R) Processor)
VASP, r²SCAN, self-consistent, after a shift of -0.1 eV on atom 27: 34 atoms, 3×2×2 k-mesh, 153 s with any restarts, on 60 CPU cores (Intel(R) Xeon(R) Processor)
VASP, r²SCAN, with the density held, after a shift of 0.05 eV on atom 27: 34 atoms, 3×2×2 k-mesh, 66 s with any restarts, on 60 CPU cores (Intel(R) Xeon(R) Processor)
VASP, r²SCAN, with the density held, after a shift of -0.05 eV on atom 27: 34 atoms, 3×2×2 k-mesh, 62 s with any restarts, on 60 CPU cores (Intel(R) Xeon(R) Processor)
VASP, r²SCAN, self-consistent, after a shift of 0.05 eV on atom 27: 34 atoms, 3×2×2 k-mesh, 133 s with any restarts, on 60 CPU cores (Intel(R) Xeon(R) Processor)
VASP, r²SCAN, self-consistent, after a shift of -0.05 eV on atom 27: 34 atoms, 3×2×2 k-mesh, 137 s with any restarts, on 60 CPU cores (Intel(R) Xeon(R) Processor)
VASP, r²SCAN, with the density held, after opposite shifts of 0.1 eV on atom 27: 34 atoms, 3×2×2 k-mesh, 71 s with any restarts, on 60 CPU cores (Intel(R) Xeon(R) Processor)
VASP, r²SCAN, with the density held, after opposite shifts of -0.1 eV on atom 27: 34 atoms, 3×2×2 k-mesh, 71 s with any restarts, on 60 CPU cores (Intel(R) Xeon(R) Processor)
VASP, r²SCAN, self-consistent, after opposite shifts of 0.1 eV on atom 27: 34 atoms, 3×2×2 k-mesh, 153 s with any restarts, on 60 CPU cores (Intel(R) Xeon(R) Processor)
VASP, r²SCAN, self-consistent, after opposite shifts of -0.1 eV on atom 27: 34 atoms, 3×2×2 k-mesh, 119 s with any restarts, on 60 CPU cores (Intel(R) Xeon(R) Processor)
VASP, r²SCAN's ground state, from free atoms: 68 atoms, 2×2×2 k-mesh, 16676 s with any restarts, on 60 CPU cores (Intel(R) Xeon(R) Processor)
VASP, r²SCAN, with the density held, after a shift of 0 eV on atom 27: 68 atoms, 2×2×2 k-mesh, 300 s with any restarts, on 60 CPU cores (Intel(R) Xeon(R) Processor)
VASP, r²SCAN, with the density held, after a shift of 0.1 eV on atom 27: 68 atoms, 2×2×2 k-mesh, 350 s with any restarts, on 60 CPU cores (Intel(R) Xeon(R) Processor)
VASP, r²SCAN, with the density held, after a shift of -0.1 eV on atom 27: 68 atoms, 2×2×2 k-mesh, 367 s with any restarts, on 60 CPU cores (Intel(R) Xeon(R) Processor)
VASP, r²SCAN, self-consistent, after a shift of 0.1 eV on atom 27: 68 atoms, 2×2×2 k-mesh, 594 s with any restarts, on 60 CPU cores (Intel(R) Xeon(R) Processor)
VASP, r²SCAN, self-consistent, after a shift of -0.1 eV on atom 27: 68 atoms, 2×2×2 k-mesh, 588 s with any restarts, on 60 CPU cores (Intel(R) Xeon(R) Processor)
VASP, r²SCAN, with the density held, after opposite shifts of 0.1 eV on atom 27: 68 atoms, 2×2×2 k-mesh, 331 s with any restarts, on 60 CPU cores (Intel(R) Xeon(R) Processor)
VASP, r²SCAN, with the density held, after opposite shifts of -0.1 eV on atom 27: 68 atoms, 2×2×2 k-mesh, 336 s with any restarts, on 60 CPU cores (Intel(R) Xeon(R) Processor)
VASP, r²SCAN, self-consistent, after opposite shifts of 0.1 eV on atom 27: 68 atoms, 2×2×2 k-mesh, 558 s with any restarts, on 60 CPU cores (Intel(R) Xeon(R) Processor)
VASP, r²SCAN, self-consistent, after opposite shifts of -0.1 eV on atom 27: 68 atoms, 2×2×2 k-mesh, 456 s with any restarts, on 60 CPU cores (Intel(R) Xeon(R) Processor)
VASP, r²SCAN's ground state, from free atoms: 34 atoms, 3×2×2 k-mesh, 841 s with any restarts, on 60 CPU cores (Intel(R) Xeon(R) Processor)
VASP, r²SCAN, with the density held, after a shift of 0 eV on atom 33: 34 atoms, 3×2×2 k-mesh, 41 s with any restarts, on 60 CPU cores (Intel(R) Xeon(R) Processor)
VASP, r²SCAN, with the density held, after a shift of 0.1 eV on atom 33: 34 atoms, 3×2×2 k-mesh, 50 s with any restarts, on 60 CPU cores (Intel(R) Xeon(R) Processor)
VASP, r²SCAN, with the density held, after a shift of -0.1 eV on atom 33: 34 atoms, 3×2×2 k-mesh, 47 s with any restarts, on 60 CPU cores (Intel(R) Xeon(R) Processor)
VASP, r²SCAN, self-consistent, after a shift of 0.1 eV on atom 33: 34 atoms, 3×2×2 k-mesh, 98 s with any restarts, on 60 CPU cores (Intel(R) Xeon(R) Processor)
VASP, r²SCAN, self-consistent, after a shift of -0.1 eV on atom 33: 34 atoms, 3×2×2 k-mesh, 104 s with any restarts, on 60 CPU cores (Intel(R) Xeon(R) Processor)
VASP, r²SCAN, with the density held, after a shift of 0.05 eV on atom 33: 34 atoms, 3×2×2 k-mesh, 47 s with any restarts, on 60 CPU cores (Intel(R) Xeon(R) Processor)
VASP, r²SCAN, with the density held, after a shift of -0.05 eV on atom 33: 34 atoms, 3×2×2 k-mesh, 43 s with any restarts, on 60 CPU cores (Intel(R) Xeon(R) Processor)
VASP, r²SCAN, self-consistent, after a shift of 0.05 eV on atom 33: 34 atoms, 3×2×2 k-mesh, 96 s with any restarts, on 60 CPU cores (Intel(R) Xeon(R) Processor)
VASP, r²SCAN, self-consistent, after a shift of -0.05 eV on atom 33: 34 atoms, 3×2×2 k-mesh, 86 s with any restarts, on 60 CPU cores (Intel(R) Xeon(R) Processor)
VASP, r²SCAN, with the density held, after opposite shifts of 0.1 eV on atom 33: 34 atoms, 3×2×2 k-mesh, 43 s with any restarts, on 60 CPU cores (Intel(R) Xeon(R) Processor)
VASP, r²SCAN, with the density held, after opposite shifts of -0.1 eV on atom 33: 34 atoms, 3×2×2 k-mesh, 45 s with any restarts, on 60 CPU cores (Intel(R) Xeon(R) Processor)
VASP, r²SCAN, self-consistent, after opposite shifts of 0.1 eV on atom 33: 34 atoms, 3×2×2 k-mesh, 98 s with any restarts, on 60 CPU cores (Intel(R) Xeon(R) Processor)
VASP, r²SCAN, self-consistent, after opposite shifts of -0.1 eV on atom 33: 34 atoms, 3×2×2 k-mesh, 95 s with any restarts, on 60 CPU cores (Intel(R) Xeon(R) Processor)
VASP, r²SCAN's ground state, from free atoms: 68 atoms, 2×2×2 k-mesh, 15726 s with any restarts, on 60 CPU cores (Intel(R) Xeon(R) Processor)
VASP, r²SCAN, with the density held, after a shift of 0 eV on atom 33: 68 atoms, 2×2×2 k-mesh, 259 s with any restarts, on 60 CPU cores (Intel(R) Xeon(R) Processor)
VASP, r²SCAN, with the density held, after a shift of 0.1 eV on atom 33: 68 atoms, 2×2×2 k-mesh, 341 s with any restarts, on 60 CPU cores (Intel(R) Xeon(R) Processor)
VASP, r²SCAN, with the density held, after a shift of -0.1 eV on atom 33: 68 atoms, 2×2×2 k-mesh, 344 s with any restarts, on 60 CPU cores (Intel(R) Xeon(R) Processor)
VASP, r²SCAN, self-consistent, after a shift of 0.1 eV on atom 33: 68 atoms, 2×2×2 k-mesh, 613 s with any restarts, on 60 CPU cores (Intel(R) Xeon(R) Processor)
VASP, r²SCAN, self-consistent, after a shift of -0.1 eV on atom 33: 68 atoms, 2×2×2 k-mesh, 613 s with any restarts, on 60 CPU cores (Intel(R) Xeon(R) Processor)
VASP, r²SCAN, with the density held, after opposite shifts of 0.1 eV on atom 33: 68 atoms, 2×2×2 k-mesh, 340 s with any restarts, on 60 CPU cores (Intel(R) Xeon(R) Processor)
VASP, r²SCAN, with the density held, after opposite shifts of -0.1 eV on atom 33: 68 atoms, 2×2×2 k-mesh, 362 s with any restarts, on 60 CPU cores (Intel(R) Xeon(R) Processor)
VASP, r²SCAN, self-consistent, after opposite shifts of 0.1 eV on atom 33: 68 atoms, 2×2×2 k-mesh, 630 s with any restarts, on 60 CPU cores (Intel(R) Xeon(R) Processor)
VASP, r²SCAN, self-consistent, after opposite shifts of -0.1 eV on atom 33: 68 atoms, 2×2×2 k-mesh, 621 s with any restarts, on 60 CPU cores (Intel(R) Xeon(R) Processor)
```

### Limits

The open shells' moments start parallel. That need not be the lowest spin order, so gaps in another order or on another k-mesh will differ. There is no spin–orbit coupling, and the atoms are held where r²SCAN+rVV10 put them. The runs leave out rVV10. A U belongs to the projectors on which it acts, here those of VASP's Co_sv_GW, Mo_sv_GW, and doesn't carry over to another code or another PAW file. Only the atoms named were shifted. Any other kind of site may answer differently, which the errors leave out. A matched U is a fit to HSE06, and the linear response's is a curvature of r²SCAN's energy, so the two need not agree, and neither's error covers their difference. The scan gives the same U to every open shell, so its gaps answer to those shells together. The response's U is taken from the energies, as the counts have too few digits, for Co (atom 27). The moment on Co changes by only 0.0133 μB per eV, so it fixes the Hubbard U poorly. The moment on Mo changes by only 0.0149 μB per eV, so it fixes the Hubbard U poorly. 2 of the 5 Mo atoms never reach HSE06's moment, and the error of that match leaves them out. The gap reaches half of HSE06's only at U = 1.9 eV, above the U that matches Mo's moment. The adopted U was fixed earlier, on state S73 of polymorph S73, and can differ from this state's. Mo's U is the one at which the scan that fixed it, on polymorph S73, reaches half of HSE06's gap with one U on the shells. In another state, or beside another shell's higher U, the gap may differ.

## Elastic constants of Co3Mo5F26, polymorph F1

The elastic tensor says how hard the crystal is to deform in each way, and so whether it is mechanically stable, how stiff a polycrystal or a film of it would be, and how fast sound travels in it. It is found here by straining the cell a little, relaxing the atoms and reading the stress.

The values are for this polymorph's structure F1-1.

### The set-up

The calculations are in VASP, with the projector augmented-wave method, plane waves up to 600 eV and r²SCAN+rVV10 with a Hubbard U of 2.5 eV on Co's d shell (fitted to HSE06's moment) and 1.3 eV on Mo's d shell (fitted to half of HSE06's gap). The cell has 34 atoms, and its k-mesh is 4×3×2, centred on Γ. To keep one filling of the open shells, each distorted cell's run starts in the cell that it came from, where it must give that cell's energy to 0.1 meV per atom, if need be by restarting from that cell's on-site density matrices. It then carries those orbitals over. There is no spin–orbit coupling. Every distorted cell keeps that mesh and the same Fourier grids, of which the finer is 108×150×250, so that the errors of the grids cancel between cells. VASP calculates one fixed geometry at a time, which is called a point, and a quasi-Newton optimiser outside it moves the atoms between points, with a first guess at the curvatures that it corrects as it goes. The U comes from a separate calculation on this compound, and is held fixed as the cell is strained. No error bar here covers its uncertainty. The spins are in the lowest collinear order that fits this cell. A larger cell may hold a lower one. The cell's moment is 1.00 μB, and the moments within the atoms' spheres are 2.63, -2.63, 2.63 μB on Co and 0.99, -0.99, 0.99, -0.98, -0.98 μB on Mo.

The U and these settings move the minimum a little, so the cell was relaxed again, from where an earlier relaxation had ended, and then the atoms alone. The points' volumes were 435.97, 444.73, 437.77, 437.96, 437.82, 437.50, 439.02, 438.76, 438.93, 438.93, 438.93, 438.93, 438.93, 438.93, 438.93, 438.93, 438.93, 438.93 and 438.93 Å³. The second is a deliberate change, which tests the stress against the energy. A soft crystal's stress depends strongly on where its atoms sit, so the limit on forces is 3 meV/Å, or 6 after eight points. VASP's input for the last of these points was:

```
ENCUT = 600
PREC = Normal
LASPH = True
GGA_COMPAT = False
LMAXMIX = 6
LREAL = False
ISIF = 2
ALGO = Normal
EDIFF = 1.7e-06
NELM = 100
NELMIN = 14
NBANDS = 183
ISMEAR = 0
SIGMA = 0.03
NGXF = 108
NGYF = 150
NGZF = 250
NGX = 32
NGY = 48
NGZ = 80
AMIX = 0.2
AMIX_MAG = 0.6
BMIX_MAG = 0.3
AMIN = 0.03
ISPIN = 2
MAGMOM = 0.0 0.0 0.0 0.0 0.0 0.0 0.0 0.0 0.0 0.0 0.0 0.0 0.0 0.0 0.0 0.0 0.0 0.0 0.0 0.0 0.0 0.0 0.0 0.0 0.0 0.0 2.728 -2.723 2.728 1.524 -1.555 1.524 -1.563 -1.563
LDAU = True
LDAUTYPE = 2
LDAUL = -1 2 2
LDAUU = 0.0 2.5 1.3
LDAUJ = 0 0 0
METAGGA = R2SCAN
LUSE_VDW = True
IVDW_NL = 2
BPARAM = 11.95
CPARAM = 0.0093
```

At the first point the electrons settled in these cycles, whose columns are the step, the energy in eV, its change, the change of the band energy, the number of evaluations, and the residuals of the orbitals and of the density:

```
DAV:   1     0.650464272632E+04    0.65046E+04   -0.17747E+05 19630   0.308E+03
DAV:   2     0.789662789393E+03   -0.57150E+04   -0.53945E+04 17060   0.146E+03
DAV:   3    -0.366817313231E+03   -0.11565E+04   -0.11111E+04 20665   0.661E+02
DAV:   4    -0.483883837585E+03   -0.11707E+03   -0.11106E+03 20705   0.218E+02
DAV:   5    -0.497069087343E+03   -0.13185E+02   -0.11956E+02 19420   0.552E+01
DAV:   6    -0.500320279471E+03   -0.32512E+01   -0.29539E+01 20690   0.248E+01    0.575E+01
DAV:   7    -0.354120940685E+03    0.14620E+03   -0.54392E+01 18030   0.742E+01    0.366E+01
DAV:   8    -0.348187240762E+03    0.59337E+01   -0.95035E+00 20620   0.188E+01    0.353E+01
DAV:   9    -0.329905230495E+03    0.18282E+02   -0.49749E+01 19670   0.719E+01    0.219E+01
DAV:  10    -0.326023742152E+03    0.38815E+01   -0.22887E+01 20330   0.466E+01    0.171E+01
DAV:  11    -0.326493048810E+03   -0.46931E+00   -0.24917E+00 20060   0.104E+01    0.160E+01
DAV:  12    -0.327398687626E+03   -0.90564E+00   -0.63507E+00 19370   0.362E+01    0.982E+00
DAV:  13    -0.327605626187E+03   -0.20694E+00   -0.21282E+00 20150   0.273E+01    0.799E+00
DAV:  14    -0.328242857332E+03   -0.63723E+00   -0.51600E-01 19610   0.114E+01    0.533E+00
DAV:  15    -0.328566804237E+03   -0.32395E+00   -0.50241E-01 20110   0.181E+01    0.281E+00
DAV:  16    -0.328544387440E+03    0.22417E-01   -0.21057E-01 20120   0.767E+00    0.265E+00
DAV:  17    -0.328628219825E+03   -0.83832E-01   -0.56479E-02 20140   0.501E+00    0.175E+00
DAV:  18    -0.328650997157E+03   -0.22777E-01   -0.25439E-02 20410   0.271E+00    0.128E+00
DAV:  19    -0.328663726297E+03   -0.12729E-01   -0.20731E-02 20010   0.322E+00    0.953E-01
DAV:  20    -0.328668886475E+03   -0.51602E-02   -0.63036E-03 20250   0.168E+00    0.840E-01
DAV:  21    -0.328675747911E+03   -0.68614E-02   -0.23406E-03 20040   0.123E+00    0.737E-01
DAV:  22    -0.328686466370E+03   -0.10718E-01   -0.39409E-03 20160   0.182E+00    0.648E-01
DAV:  23    -0.328705825031E+03   -0.19359E-01   -0.13070E-02 20280   0.374E+00    0.544E-01
DAV:  24    -0.328717267219E+03   -0.11442E-01   -0.97173E-03 20540   0.236E+00    0.508E-01
DAV:  25    -0.328723018061E+03   -0.57508E-02   -0.29775E-03 19750   0.117E+00    0.456E-01
DAV:  26    -0.328741123679E+03   -0.18106E-01   -0.27640E-02 19880   0.539E+00    0.392E-01
DAV:  27    -0.328742384699E+03   -0.12610E-02   -0.56004E-03 19420   0.408E-01    0.363E-01
DAV:  28    -0.328742684349E+03   -0.29965E-03   -0.54019E-04 19870   0.396E-01    0.333E-01
DAV:  29    -0.328750412589E+03   -0.77282E-02   -0.13639E-02 19840   0.362E+00    0.251E-01
DAV:  30    -0.328750850997E+03   -0.43841E-03   -0.29145E-03 20390   0.744E-01    0.225E-01
DAV:  31    -0.328753114747E+03   -0.22637E-02   -0.21723E-03 19760   0.141E+00    0.194E-01
DAV:  32    -0.328754299394E+03   -0.11846E-02   -0.14570E-03 19340   0.783E-01    0.174E-01
DAV:  33    -0.328754752692E+03   -0.45330E-03   -0.63041E-04 17530   0.605E-01    0.174E-01
DAV:  34    -0.328755825347E+03   -0.10727E-02   -0.70752E-04 17260   0.767E-01    0.166E-01
DAV:  35    -0.328756397409E+03   -0.57206E-03   -0.25767E-04 12040   0.329E-01    0.150E-01
DAV:  36    -0.328758344372E+03   -0.19470E-02   -0.69157E-03 20070   0.271E+00    0.108E-01
DAV:  37    -0.328759166206E+03   -0.82183E-03   -0.20986E-03 19080   0.568E-01    0.901E-02
DAV:  38    -0.328759294177E+03   -0.12797E-03   -0.20435E-04 11840   0.324E-01    0.844E-02
DAV:  39    -0.328759352147E+03   -0.57969E-04   -0.24442E-04 17410   0.307E-01    0.881E-02
DAV:  40    -0.328759585821E+03   -0.23367E-03   -0.92032E-05 10940   0.292E-01    0.691E-02
DAV:  41    -0.328759818107E+03   -0.23229E-03   -0.14764E-04 12940   0.314E-01    0.465E-02
DAV:  42    -0.328759925615E+03   -0.10751E-03   -0.14997E-04 12310   0.313E-01    0.412E-02
DAV:  43    -0.328760025539E+03   -0.99925E-04   -0.13116E-04 12190   0.283E-01    0.311E-02
DAV:  44    -0.328760082248E+03   -0.56708E-04   -0.98311E-05 10430   0.127E-01    0.274E-02
DAV:  45    -0.328760118892E+03   -0.36644E-04   -0.72831E-05 10260   0.237E-01    0.228E-02
DAV:  46    -0.328760144946E+03   -0.26054E-04   -0.67563E-05 10370   0.185E-01    0.224E-02
DAV:  47    -0.328760166112E+03   -0.21166E-04   -0.33423E-05  9140   0.783E-02    0.198E-02
DAV:  48    -0.328760177692E+03   -0.11579E-04   -0.77681E-06  6240   0.606E-02    0.172E-02
DAV:  49    -0.328760189021E+03   -0.11329E-04   -0.51817E-06  5810   0.635E-02    0.163E-02
DAV:  50    -0.328760202135E+03   -0.13115E-04   -0.50996E-06  5830   0.675E-02    0.156E-02
DAV:  51    -0.328760212456E+03   -0.10320E-04   -0.88498E-06  6560   0.618E-02    0.154E-02
DAV:  52    -0.328760219338E+03   -0.68818E-05   -0.16613E-05  6620   0.447E-02
```

For each point the next listing has VASP's last cycle, its energy in eV and its stress, and then the largest force. The stress is in kbar, in the order xx, yy, zz, xy, yz, zx, and is positive in compression. Below, stresses are multiplied by −0.1, to be in GPa and positive in tension, and are put in the order xx, yy, zz, yz, xz, xy.

```
point 1
DAV:  52    -0.328760219338E+03   -0.68818E-05   -0.16613E-05  6620   0.447E-02
   1 F= -.32876022E+03 E0= -.32876022E+03  d E =-.348269E-46  mag=     1.0000
  in kB      -7.40098     1.49682    -3.63679     0.76509    -3.03701    -1.11021
  largest force 269.6 meV/Å
point 2
DAV:  24    -0.328756512957E+03   -0.98070E-06   -0.13489E-05 11000   0.231E-02
   1 F= -.32875651E+03 E0= -.32875651E+03  d E =-.326817E-23  mag=     1.0000
  in kB     -13.28032    -4.30865   -10.66412     0.74833    -2.53959    -1.24371
  largest force 265.7 meV/Å
point 3
DAV:  51    -0.328812417858E+03    0.63288E-06   -0.63510E-07  5820   0.212E-02
   1 F= -.32881242E+03 E0= -.32881242E+03  d E =-.286392E-26  mag=     1.0000
  in kB      -9.42976    -7.09837    -6.70064     0.67114     0.72761     0.17412
  largest force 97.6 meV/Å
point 4
DAV:  21    -0.328815325251E+03    0.59532E-07   -0.69079E-06  8730   0.167E-02
   1 F= -.32881533E+03 E0= -.32881533E+03  d E =-.322086E-25  mag=     1.0000
  in kB      -7.73422    -9.53825    -8.83323    -0.11580    -0.73616    -0.39628
  largest force 41.6 meV/Å
point 5
DAV:  42    -0.328818572695E+03    0.14743E-06   -0.73381E-07  5585   0.197E-02
   1 F= -.32881857E+03 E0= -.32881857E+03  d E =-.266187E-26  mag=     1.0000
  in kB      -8.60249    -8.57147    -8.52077    -0.31261     0.05359    -0.06312
  largest force 18.8 meV/Å
point 6
DAV:  40    -0.328820313722E+03    0.10563E-05   -0.49954E-06  8140   0.718E-02
   1 F= -.32882031E+03 E0= -.32882031E+03  d E =-.135970E-28  mag=     1.0000
  in kB      -6.78779    -6.01052    -7.04144     0.00298     0.31470    -0.36676
  largest force 31.6 meV/Å
point 7
DAV:  62    -0.328820105815E+03    0.69391E-06   -0.76797E-06  8540   0.789E-02
   1 F= -.32882011E+03 E0= -.32882011E+03  d E =-.986132E-26  mag=     1.0000
  in kB      -9.15715    -8.64520    -8.90010     0.57267     0.56276     0.11042
  largest force 32.9 meV/Å
point 8
DAV:  14    -0.328822154070E+03   -0.64543E-06   -0.42723E-06  7440   0.244E-02
   1 F= -.32882215E+03 E0= -.32882215E+03  d E =-.211354E-25  mag=     1.0000
  in kB      -8.72270    -8.90489    -8.23097     0.23832     0.14147     0.28131
  largest force 14.4 meV/Å
point 9
DAV:  13    -0.328822083772E+03   -0.60667E-06   -0.35217E-06  6960   0.263E-02
   1 F= -.32882208E+03 E0= -.32882208E+03  d E =-.415113E-25  mag=     1.0000
  in kB      -8.75193    -8.87238    -8.84608     0.05763     0.09007    -0.06220
  largest force 10.2 meV/Å
point 10
DAV:   5    -0.328822086725E+03   -0.23128E-06   -0.29787E-06  6790   0.191E-02
   1 F= -.32882209E+03 E0= -.32882209E+03  d E =-.385567E-25  mag=     1.0000
  in kB      -8.66288    -8.80256    -8.77731     0.05085     0.07846    -0.05339
  largest force 11.6 meV/Å
point 11
DAV:  12    -0.328821986657E+03   -0.14745E-05   -0.35196E-06  7220   0.298E-02
   1 F= -.32882199E+03 E0= -.32882199E+03  d E =-.553191E-25  mag=     1.0000
  in kB      -8.80296    -9.22331    -8.13643    -0.03742     0.11609     0.35211
  largest force 14.9 meV/Å
point 12
DAV:   9    -0.328821745798E+03   -0.67790E-06   -0.77673E-06 10870   0.328E-02
   1 F= -.32882175E+03 E0= -.32882175E+03  d E =-.433216E-25  mag=     1.0000
  in kB      -8.61142    -9.12046    -8.18188    -0.00835     0.28554     0.42866
  largest force 15.8 meV/Å
point 13
DAV:   9    -0.328822134228E+03   -0.10491E-05   -0.76698E-06 10710   0.343E-02
   1 F= -.32882213E+03 E0= -.32882213E+03  d E =-.600353E-25  mag=     1.0000
  in kB      -8.50817    -8.91548    -8.50195     0.09316     0.29219     0.11525
  largest force 10.2 meV/Å
point 14
DAV:  14    -0.328822092436E+03   -0.27445E-07   -0.62409E-07  5630   0.157E-02
   1 F= -.32882209E+03 E0= -.32882209E+03  d E =-.412323E-25  mag=     1.0000
  in kB      -8.46550    -8.80953    -8.61758     0.14861     0.29323     0.16794
  largest force 17.2 meV/Å
point 15
DAV:  14    -0.328822173496E+03   -0.75983E-07   -0.71018E-07  5680   0.137E-02
   1 F= -.32882217E+03 E0= -.32882217E+03  d E =-.416398E-25  mag=     1.0000
  in kB      -8.72933    -9.00343    -8.37908     0.04931     0.19333     0.35690
  largest force 4.7 meV/Å
point 16
DAV:  14    -0.328822229125E+03   -0.92361E-07   -0.87979E-07  5640   0.203E-02
   1 F= -.32882223E+03 E0= -.32882223E+03  d E =-.252101E-25  mag=     1.0000
  in kB      -8.69903    -8.97715    -8.45781    -0.02172     0.15098     0.23913
  largest force 10.1 meV/Å
point 17
DAV:  14    -0.328822223075E+03    0.72381E-07   -0.44918E-07  5600   0.140E-02
   1 F= -.32882222E+03 E0= -.32882222E+03  d E =-.335595E-25  mag=     1.0000
  in kB      -8.68250    -8.93769    -8.44772     0.03221     0.21068     0.29254
  largest force 6.2 meV/Å
point 18
DAV:  14    -0.328822243526E+03    0.28442E-07   -0.28689E-07  5600   0.110E-02
   1 F= -.32882224E+03 E0= -.32882224E+03  d E =-.341769E-25  mag=     1.0000
  in kB      -8.65033    -8.96555    -8.42446     0.02002     0.17058     0.26429
  largest force 4.6 meV/Å
point 19
DAV:  14    -0.328822242398E+03    0.30169E-06   -0.20157E-07  5450   0.101E-02
   1 F= -.32882224E+03 E0= -.32882224E+03  d E =-.341668E-25  mag=     1.0000
  in kB      -8.64863    -8.95888    -8.41891     0.02056     0.17157     0.25974
  largest force 2.9 meV/Å
```

The last point's cell, and its atoms' positions in Å and forces in eV/Å, follow. The atoms are in the order 26 F, 3 Co and 5 Mo.

```
  volume of cell :      438.93
      direct lattice vectors                 reciprocal lattice vectors
     4.973659725  0.027471335 -0.004558837     0.201040727  0.005190563  0.011134157
    -0.189663787  7.486271015 -0.065368076    -0.000704248  0.133896389  0.038523745
    -0.566593430 -3.402853385 11.816887419     0.000073664  0.000742684  0.084842052

 POSITION                                       TOTAL-FORCE (eV/Angst)
 -----------------------------------------------------------------------------------
      1.12617      2.01664     10.40239         0.000099      0.001981     -0.000727
      0.64506     -0.78429      9.57245         0.000493      0.001028     -0.000725
      0.55844      1.08001      2.17224         0.000049     -0.000598      0.000213
      1.09174      5.70612      1.25287        -0.000652     -0.000770     -0.000323
      3.12567     -1.59524     10.49409         0.000652      0.000770      0.000323
      3.65896      3.03088      9.57472        -0.000049      0.000598     -0.000213
      1.35260      3.62541      3.13567        -0.000090     -0.001244      0.000993
      3.74878      2.41354      4.08546         0.000387     -0.000424     -0.000820
      2.89998      5.14612      4.85154         0.000082     -0.000371     -0.000105
      3.79360     -1.95244      7.70731        -0.000143      0.000462      0.000326
      0.27524      3.86798      5.93001        -0.000083     -0.000610     -0.000031
      3.57234      4.89518      2.17451        -0.000493     -0.001028      0.000725
      0.46862      1.69735      7.66150        -0.000387      0.000424      0.000820
      0.50011     -3.04085     11.38165         0.000865     -0.000847     -0.000541
      3.94216      0.24291      5.81695         0.000083      0.000610      0.000031
      3.71729      7.15174      0.36531        -0.000865      0.000847      0.000541
      1.40729      4.27640      8.59042        -0.000036      0.001469      0.000029
      0.84652      3.02836      0.39398         0.000934      0.000857      0.000006
      2.86480      0.48548      8.61129         0.000090      0.001244     -0.000993
      1.23200      1.44342      4.96749        -0.000356      0.000365      0.001452
      0.42381      6.06333      4.03965         0.000143     -0.000462     -0.000326
      1.31742     -1.03523      6.89542        -0.000082      0.000371      0.000105
      3.37088      1.08253     11.35298        -0.000934     -0.000857     -0.000006
      2.81011     -0.16551      3.15654         0.000036     -0.001469     -0.000029
      3.09123      2.09425      1.34457        -0.000099     -0.001981      0.000727
      2.98541      2.66747      6.77947         0.000356     -0.000365     -0.001452
      2.07980      2.35909      8.57492         0.002438      0.001617     -0.000329
     -0.28330     -1.70143      5.90844        -0.000000     -0.000000      0.000000
      2.13760      1.75180      3.17204        -0.002438     -0.001617      0.000329
      2.18306     -1.34270      8.66533         0.000234      0.001074     -0.000946
     -0.37813      2.04171      5.87576        -0.000000     -0.000000      0.000000
      2.03434      5.45359      3.08163        -0.000234     -0.001074      0.000946
      4.68828      1.60538      0.44010         0.000731     -0.000334     -0.001149
     -0.47088      2.50551     11.30686        -0.000731      0.000334      0.001149
 -----------------------------------------------------------------------------------
    total drift:                                0.000000     -0.000000      0.000000
```

This is the unstrained structure of polymorph F1. Reduced by its symmetry, with the conventional cell in Å and degrees and one atom of each site, it is:

```
P-1; a 4.974, b 7.489, c 12.310, α 106.5, β 92.8, γ 91.1
Co 2i 0.526 0.645 0.729
Co 1b 0.000 0.000 0.500
Mo 2i 0.528 0.153 0.734
Mo 1g 0.000 0.500 0.500
Mo 2i 0.956 0.229 0.039
F 2i 0.353 0.670 0.884
F 2i 0.232 0.263 0.812
F 2i 0.142 0.228 0.185
F 2i 0.263 0.812 0.111
F 2i 0.326 0.605 0.269
F 2i 0.812 0.478 0.349
F 2i 0.664 0.874 0.416
F 2i 0.838 0.033 0.653
F 2i 0.141 0.746 0.506
F 2i 0.211 0.031 0.963
F 2i 0.401 0.903 0.732
F 2i 0.190 0.420 0.036
F 2i 0.310 0.384 0.423
Co has 6 F at 1.97–2.09 Å; Mo has 6 F at 1.84–2.09 Å.
```

Tensors and directions refer to the Cartesian frame of the conventional cell's vectors. In it the conventional cell's vectors, in Å, are:

```
a = 4.9737 0.0275 -0.0046
b = -0.1897 7.4863 -0.0654
c = -0.5666 -3.4029 11.8169
```

### The strained cells

Hooke's law in Voigt's notation is σ = C ε, where the indices 1 to 6 stand for xx, yy, zz, yz, xz and xy, and a shear is the engineering strain, twice the tensor's entry. The symmetry of this cell leaves 21 independent constants. Each strain gives six stresses, and 6 strains fix them all. Each is taken with both signs, and half the difference of the two stresses is used, which cancels the stress at rest and the term of second order. In each run the first point has the atoms carried along by the strain, and the later ones relax them at a fixed cell. The last geometry is calculated again, from its own orbitals, since the stress settles later than the energy. The forces' change between such repeats is their noise, and can take them a little over the limit.

Strain 1 is ε₁ = 1%.

```
the start, in the cell that it came from
   1 F= -.32882224E+03 E0= -.32882224E+03  d E =-.895534E-36  mag=     1.0000
point 1
DAV:  19    -0.328789954441E+03   -0.16498E-05   -0.29061E-06  6680   0.329E-02
   1 F= -.32878995E+03 E0= -.32878995E+03  d E =-.308845E-46  mag=     1.0000
  in kB     -30.90302   -17.44380   -20.65128     1.09193    -1.42132     4.06158
  largest force 355.1 meV/Å
point 2
DAV:  18    -0.328789980496E+03   -0.10601E-05   -0.26707E-06  6400   0.242E-02
   1 F= -.32878998E+03 E0= -.32878998E+03  d E =-.215768E-34  mag=     1.0000
  in kB     -30.87191   -17.45149   -20.61614     1.12543    -1.32108     4.07931
  largest force 355.5 meV/Å
point 3
DAV:  24    -0.328810839331E+03   -0.13013E-05   -0.30104E-06  6840   0.211E-02
   1 F= -.32881084E+03 E0= -.32881084E+03  d E =-.654788E-21  mag=     1.0000
  in kB     -12.16751    -7.22260   -13.75168     0.25171     0.22738    -2.17438
  largest force 92.9 meV/Å
point 4
DAV:  16    -0.328810896879E+03   -0.16044E-05   -0.42261E-06  7600   0.300E-02
   1 F= -.32881090E+03 E0= -.32881090E+03  d E =-.184838E-18  mag=     1.0000
  in kB     -13.05132    -8.16978   -10.97536    -0.09994    -0.11705    -0.84401
  largest force 65.7 meV/Å
point 5
DAV:  11    -0.328812793635E+03   -0.12658E-05   -0.59642E-06 10320   0.358E-02
   1 F= -.32881279E+03 E0= -.32881279E+03  d E =-.597354E-20  mag=     1.0000
  in kB     -14.54160    -8.78026   -12.70658     0.04753    -0.46946    -0.61447
  largest force 28.4 meV/Å
point 6
DAV:  14    -0.328812948623E+03    0.21559E-06   -0.15185E-06  6460   0.175E-02
   1 F= -.32881295E+03 E0= -.32881295E+03  d E =-.646608E-20  mag=     1.0000
  in kB     -14.09196    -8.48853   -13.33098     0.11296    -0.13235    -1.20905
  largest force 31.7 meV/Å
point 7
DAV:  14    -0.328813110882E+03   -0.13443E-06   -0.52405E-07  5600   0.142E-02
   1 F= -.32881311E+03 E0= -.32881311E+03  d E =-.157477E-19  mag=     1.0000
  in kB     -14.10284    -8.54918   -12.92891     0.06581    -0.22152    -0.93855
  largest force 4.8 meV/Å
point 8
DAV:  14    -0.328813007512E+03   -0.81782E-08   -0.72877E-07  5740   0.177E-02
   1 F= -.32881301E+03 E0= -.32881301E+03  d E =-.157166E-19  mag=     1.0000
  in kB     -14.26878    -8.77151   -12.81690     0.07359    -0.38596    -0.95334
  largest force 22.8 meV/Å
point 9
DAV:  14    -0.328813118822E+03    0.84023E-07   -0.63288E-07  5600   0.147E-02
   1 F= -.32881312E+03 E0= -.32881312E+03  d E =-.145725E-19  mag=     1.0000
  in kB     -14.21800    -8.66978   -13.03563     0.07016    -0.19831    -1.00333
  largest force 4.7 meV/Å
point 10
DAV:  14    -0.328813055472E+03    0.11188E-06   -0.65834E-07  5600   0.142E-02
   1 F= -.32881306E+03 E0= -.32881306E+03  d E =-.112092E-19  mag=     1.0000
  in kB     -14.35568    -8.78792   -13.11435     0.08171    -0.23493    -1.06893
  largest force 8.3 meV/Å
point 11
DAV:  14    -0.328813106961E+03   -0.53267E-07   -0.32777E-07  5600   0.107E-02
   1 F= -.32881311E+03 E0= -.32881311E+03  d E =-.141764E-19  mag=     1.0000
  in kB     -14.24284    -8.68362   -13.03164     0.08017    -0.22431    -1.01632
  largest force 4.3 meV/Å
point 12
DAV:  14    -0.328813107006E+03   -0.56752E-09   -0.73138E-08  5540   0.447E-03
   1 F= -.32881311E+03 E0= -.32881311E+03  d E =-.143423E-19  mag=     1.0000
  in kB     -14.20408    -8.64602   -12.99985     0.07829    -0.22583    -1.01574
  largest force 2.1 meV/Å
```

The last point's cell, positions and forces are:

```
  volume of cell :      443.32
      direct lattice vectors                 reciprocal lattice vectors
     5.023396300  0.027471300 -0.004558800     0.199050226  0.005190563  0.011134156
    -0.191560400  7.486271000 -0.065368100    -0.000697274  0.133896389  0.038523745
    -0.572259300 -3.402853400 11.816887400     0.000072934  0.000742684  0.084842053

 POSITION                                       TOTAL-FORCE (eV/Angst)
 -----------------------------------------------------------------------------------
      1.13417      2.02002     10.40339        -0.000716     -0.000462     -0.000500
      0.67347     -0.79139      9.57589        -0.000387     -0.000102     -0.001164
      0.56239      1.09064      2.17429         0.000215      0.000072     -0.000733
      1.09263      5.70655      1.25538         0.002034      0.000132      0.000258
      3.16694     -1.59566     10.49158        -0.002034     -0.000132     -0.000258
      3.69718      3.02025      9.57267        -0.000215     -0.000072      0.000733
      1.37188      3.62963      3.14021        -0.000016      0.000023     -0.000366
      3.76961      2.40582      4.09390        -0.000273     -0.000314      0.000116
      2.93726      5.16112      4.84380        -0.000136     -0.000344      0.000571
      3.82217     -1.94704      7.70206        -0.000323      0.000595      0.000554
      0.26516      3.87004      5.92960        -0.000010     -0.000380     -0.000132
      3.58611      4.90228      2.17107         0.000387      0.000102      0.001164
      0.48997      1.70506      7.65306         0.000273      0.000314     -0.000116
      0.49168     -3.03735     11.38161        -0.000512     -0.000808     -0.000911
      3.99442      0.24085      5.81736         0.000010      0.000380      0.000132
      3.76790      7.14824      0.36535         0.000512      0.000808      0.000911
      1.43823      4.26902      8.59400        -0.000149      0.000099     -0.000700
      0.84352      3.02175      0.39680        -0.000087     -0.001008     -0.000351
      2.88769      0.48125      8.60676         0.000016     -0.000023      0.000366
      1.22980      1.45383      4.96252        -0.000503      0.000064      0.000045
      0.43741      6.05793      4.04490         0.000323     -0.000595     -0.000554
      1.32232     -1.05023      6.90316         0.000136      0.000344     -0.000571
      3.41606      1.08914     11.35016         0.000087      0.001008      0.000351
      2.82134     -0.15814      3.15296         0.000149     -0.000099      0.000700
      3.12541      2.09087      1.34357         0.000716      0.000462      0.000500
      3.02978      2.65706      6.78444         0.000503     -0.000064     -0.000045
      2.10694      2.35315      8.57549         0.000225      0.001911     -0.000195
     -0.28613     -1.70143      5.90844        -0.000000     -0.000000      0.000000
      2.15264      1.75774      3.17147        -0.000225     -0.001911      0.000195
      2.20918     -1.34858      8.66515         0.000301      0.000978      0.000271
     -0.38191      2.04171      5.87576        -0.000000     -0.000000      0.000000
      2.05040      5.45947      3.08181        -0.000301     -0.000978     -0.000271
      4.72807      1.60378      0.44443        -0.000287      0.000462      0.000916
     -0.46850      2.50711     11.30253         0.000287     -0.000462     -0.000916
 -----------------------------------------------------------------------------------
    total drift:                                0.000000      0.000000     -0.000000
```

Strain 1 reversed is ε₁ = −1%.

```
the start, in the cell that it came from
   1 F= -.32882224E+03 E0= -.32882224E+03  d E =-.915123E-38  mag=     1.0000
point 1
DAV:  16    -0.328791437228E+03   -0.59932E-06   -0.12775E-05  9820   0.295E-02
   1 F= -.32879144E+03 E0= -.32879144E+03  d E =-.189261E-26  mag=     1.0000
  in kB      14.75154     0.00714     4.50756    -1.26653     1.90766    -3.98786
  largest force 378.4 meV/Å
point 2
DAV:  20    -0.328814087250E+03   -0.37616E-06   -0.42939E-06  7720   0.511E-02
   1 F= -.32881409E+03 E0= -.32881409E+03  d E =-.479827E-33  mag=     1.0000
  in kB      -3.98677   -10.20553    -3.92945    -0.20441     0.45963     1.45658
  largest force 38.1 meV/Å
point 3
DAV:  17    -0.328811880125E+03   -0.13984E-05   -0.38288E-06  7260   0.218E-02
   1 F= -.32881188E+03 E0= -.32881188E+03  d E =-.215251E-34  mag=     1.0000
  in kB      -3.93813    -9.69186    -4.76230    -0.11208     0.25256     1.63269
  largest force 41.1 meV/Å
point 4
DAV:  13    -0.328815276768E+03   -0.16398E-05   -0.34925E-06  7740   0.312E-02
   1 F= -.32881528E+03 E0= -.32881528E+03  d E =-.101017E-31  mag=     1.0000
  in kB      -2.78055    -9.11082    -3.89766     0.08631     0.57350     1.14001
  largest force 16.4 meV/Å
point 5
DAV:  14    -0.328815331639E+03    0.11646E-06   -0.58791E-07  5640   0.165E-02
   1 F= -.32881533E+03 E0= -.32881533E+03  d E =-.112751E-31  mag=     1.0000
  in kB      -2.80101    -8.98096    -3.86630     0.08535     0.50376     1.13022
  largest force 8.3 meV/Å
point 6
DAV:  14    -0.328815367380E+03   -0.10810E-06   -0.48913E-07  5600   0.136E-02
   1 F= -.32881537E+03 E0= -.32881537E+03  d E =-.204647E-31  mag=     1.0000
  in kB      -2.93250    -9.26076    -3.64691    -0.00029     0.51882     1.35330
  largest force 11.0 meV/Å
point 7
DAV:  14    -0.328815387413E+03    0.58062E-07   -0.47193E-07  5610   0.146E-02
   1 F= -.32881539E+03 E0= -.32881539E+03  d E =-.177873E-31  mag=     1.0000
  in kB      -2.89164    -9.18967    -3.78935     0.02604     0.49608     1.20709
  largest force 6.3 meV/Å
point 8
DAV:  14    -0.328815393039E+03    0.79526E-08   -0.61920E-07  5710   0.163E-02
   1 F= -.32881539E+03 E0= -.32881539E+03  d E =-.184675E-31  mag=     1.0000
  in kB      -2.83632    -8.92963    -3.79790     0.03459     0.56456     1.30469
  largest force 8.7 meV/Å
point 9
DAV:  14    -0.328815413671E+03   -0.12626E-06   -0.51675E-07  5720   0.140E-02
   1 F= -.32881541E+03 E0= -.32881541E+03  d E =-.224233E-31  mag=     1.0000
  in kB      -2.87041    -9.17841    -3.72264     0.00930     0.48842     1.31294
  largest force 5.9 meV/Å
point 10
DAV:  14    -0.328815414009E+03    0.63446E-08   -0.95273E-08  5570   0.566E-03
   1 F= -.32881541E+03 E0= -.32881541E+03  d E =-.228201E-31  mag=     1.0000
  in kB      -2.85363    -9.16123    -3.69617     0.01294     0.49173     1.30584
  largest force 3.4 meV/Å
```

The last point's cell, positions and forces are:

```
  volume of cell :      434.54
      direct lattice vectors                 reciprocal lattice vectors
     4.923923100  0.027471300 -0.004558800     0.203071443  0.005190565  0.011134158
    -0.187767200  7.486271000 -0.065368100    -0.000711361  0.133896389  0.038523745
    -0.560927500 -3.402853400 11.816887400     0.000074407  0.000742684  0.084842053

 POSITION                                       TOTAL-FORCE (eV/Angst)
 -----------------------------------------------------------------------------------
      1.12121      2.02002     10.40053        -0.001434      0.001966      0.002320
      0.62176     -0.76826      9.57233        -0.000687     -0.000448      0.000784
      0.55066      1.06619      2.17263         0.002321     -0.000337      0.000249
      1.08676      5.70172      1.25075        -0.000571     -0.001690      0.001476
      3.08847     -1.59083     10.49621         0.000571      0.001690     -0.001476
      3.62457      3.04470      9.57433        -0.002321      0.000337     -0.000249
      1.33109      3.61619      3.13602         0.000807      0.000028     -0.000594
      3.72738      2.41730      4.07714         0.000401      0.000830     -0.002692
      2.86315      5.12960      4.85811         0.000556     -0.000572     -0.000800
      3.76591     -1.95474      7.71263        -0.000470      0.000647     -0.000380
      0.28524      3.86598      5.93062        -0.000594     -0.001821      0.000665
      3.55347      4.87915      2.17463         0.000687      0.000448     -0.000784
      0.44784      1.69359      7.66982        -0.000401     -0.000830      0.002692
      0.50924     -3.04301     11.38422         0.000410     -0.000860     -0.000253
      3.88999      0.24491      5.81634         0.000594      0.001821     -0.000665
      3.66599      7.15390      0.36275        -0.000410      0.000860      0.000253
      1.37845      4.28915      8.59053        -0.000187     -0.000104     -0.000530
      0.84665      3.03607      0.39668         0.000588      0.001150     -0.000427
      2.84413      0.49470      8.61094        -0.000807     -0.000028      0.000594
      1.23436      1.43047      4.97443        -0.000625      0.001531      0.001039
      0.40931      6.06563      4.03433         0.000470     -0.000647      0.000380
      1.31208     -1.01872      6.88885        -0.000556      0.000572      0.000800
      3.32858      1.07482     11.35029        -0.000588     -0.001150      0.000427
      2.79678     -0.17826      3.15643         0.000187      0.000104      0.000530
      3.05402      2.09087      1.34643         0.001434     -0.001966     -0.002320
      2.94087      2.68042      6.77253         0.000625     -0.001531     -0.001039
      2.05393      2.36985      8.57282        -0.001714     -0.001470      0.000627
     -0.28046     -1.70143      5.90844         0.000000      0.000000      0.000000
      2.12130      1.74103      3.17414         0.001714      0.001470     -0.000627
      2.15893     -1.33167      8.66601        -0.000075     -0.000714      0.000693
     -0.37435      2.04171      5.87576        -0.000000      0.000000      0.000000
      2.01630      5.44256      3.08095         0.000075      0.000714     -0.000693
      4.64798      1.60628      0.43744         0.001090      0.000394      0.002163
     -0.47275      2.50461     11.30952        -0.001090     -0.000394     -0.002163
 -----------------------------------------------------------------------------------
    total drift:                               -0.000000     -0.000000      0.000000
```

Strain 2 is ε₂ = 1%.

```
the start, in the cell that it came from
   1 F= -.32882222E+03 E0= -.32882222E+03  d E =-.432464E-35  mag=     1.0000
point 1
DAV:  23    -0.328780182746E+03    0.77400E-06   -0.15940E-05 10730   0.108E-01
   1 F= -.32878018E+03 E0= -.32878018E+03  d E =-.458297E-17  mag=     1.0000
  in kB     -17.07343   -37.79684   -11.99232    -3.94819    -0.93136     1.22824
  largest force 367.5 meV/Å
point 2
DAV:  33    -0.328806209071E+03   -0.41295E-06   -0.34816E-06  7330   0.426E-02
   1 F= -.32880621E+03 E0= -.32880621E+03  d E =-.112265E-30  mag=     1.0000
  in kB      -7.35395   -15.30460    -9.95567     0.98045    -0.06307    -0.73621
  largest force 90.2 meV/Å
point 3
DAV:  16    -0.328807123363E+03   -0.15292E-05   -0.41150E-06  7130   0.266E-02
   1 F= -.32880712E+03 E0= -.32880712E+03  d E =-.172959E-29  mag=     1.0000
  in kB      -8.11846   -16.97839    -7.55862     0.57809    -0.49937     0.54332
  largest force 56.0 meV/Å
point 4
DAV:  13    -0.328807741211E+03    0.19333E-06   -0.29506E-06  6940   0.304E-02
   1 F= -.32880774E+03 E0= -.32880774E+03  d E =-.658480E-31  mag=     1.0000
  in kB      -8.34268   -18.10534    -8.49744     0.23801    -0.62845     0.12459
  largest force 23.3 meV/Å
point 5
DAV:  14    -0.328807625417E+03    0.33562E-06   -0.14396E-06  6110   0.235E-02
   1 F= -.32880763E+03 E0= -.32880763E+03  d E =-.128180E-30  mag=     1.0000
  in kB      -8.38484   -17.75657    -9.16249     0.39883    -0.52821    -0.25926
  largest force 17.0 meV/Å
point 6
DAV:  14    -0.328807884749E+03   -0.21182E-06   -0.60822E-07  5610   0.160E-02
   1 F= -.32880788E+03 E0= -.32880788E+03  d E =-.816435E-31  mag=     1.0000
  in kB      -8.26340   -17.65783    -8.84422     0.41624    -0.51713     0.00939
  largest force 7.5 meV/Å
point 7
DAV:  14    -0.328807933363E+03    0.36780E-07   -0.44483E-07  5630   0.122E-02
   1 F= -.32880793E+03 E0= -.32880793E+03  d E =-.129948E-30  mag=     1.0000
  in kB      -8.29537   -17.46943    -9.02039     0.46570    -0.44204    -0.10223
  largest force 17.8 meV/Å
point 8
DAV:  14    -0.328808029611E+03   -0.23851E-07   -0.48376E-07  5600   0.133E-02
   1 F= -.32880803E+03 E0= -.32880803E+03  d E =-.358384E-30  mag=     1.0000
  in kB      -8.36896   -17.52103    -8.91588     0.39259    -0.39519    -0.00165
  largest force 8.1 meV/Å
point 9
DAV:  14    -0.328808002580E+03   -0.12431E-06   -0.51459E-07  5710   0.133E-02
   1 F= -.32880800E+03 E0= -.32880800E+03  d E =-.154765E-30  mag=     1.0000
  in kB      -8.41143   -17.82007    -8.68173     0.33383    -0.51806     0.08960
  largest force 12.3 meV/Å
point 10
DAV:  14    -0.328808068145E+03    0.31490E-07   -0.34425E-07  5600   0.112E-02
   1 F= -.32880807E+03 E0= -.32880807E+03  d E =-.156445E-30  mag=     1.0000
  in kB      -8.33317   -17.67457    -8.84983     0.43689    -0.42316     0.03943
  largest force 7.4 meV/Å
point 11
DAV:  14    -0.328808051907E+03   -0.47075E-07   -0.41486E-07  5600   0.108E-02
   1 F= -.32880805E+03 E0= -.32880805E+03  d E =-.238010E-30  mag=     1.0000
  in kB      -8.30892   -17.58557    -8.80691     0.38885    -0.43689    -0.00337
  largest force 3.7 meV/Å
point 12
DAV:  14    -0.328808052182E+03   -0.71741E-08   -0.80130E-08  5510   0.543E-03
   1 F= -.32880805E+03 E0= -.32880805E+03  d E =-.241244E-30  mag=     1.0000
  in kB      -8.30116   -17.57724    -8.79246     0.39079    -0.43472    -0.00538
  largest force 3.2 meV/Å
```

The last point's cell, positions and forces are:

```
  volume of cell :      443.32
      direct lattice vectors                 reciprocal lattice vectors
     4.973659700  0.027746000 -0.004558800     0.201040728  0.005139172  0.011134157
    -0.189663800  7.561133700 -0.065368100    -0.000704247  0.132570682  0.038523745
    -0.566593400 -3.436881900 11.816887400     0.000073663  0.000735331  0.084842053

 POSITION                                       TOTAL-FORCE (eV/Angst)
 -----------------------------------------------------------------------------------
      1.12676      2.05567     10.40728        -0.000507     -0.000688      0.000145
      0.64222     -0.82095      9.58085        -0.000652      0.000286     -0.000826
      0.55624      1.09471      2.17639         0.002094      0.000781     -0.002300
      1.08642      5.76123      1.25287         0.001662      0.001852      0.000043
      3.13098     -1.60923     10.49409        -0.001662     -0.001852     -0.000043
      3.66116      3.05729      9.57057        -0.002094     -0.000781      0.002300
      1.38402      3.66779      3.13186         0.000303     -0.000427     -0.001818
      3.75300      2.42564      4.08099         0.001136     -0.000802      0.000711
      2.89901      5.20988      4.85101        -0.000144     -0.000947      0.000529
      3.79839     -1.95127      7.70630        -0.000434     -0.000037      0.000528
      0.24649      3.90004      5.93008         0.000753      0.001623     -0.000662
      3.57519      4.97295      2.16611         0.000652     -0.000286      0.000826
      0.46441      1.72635      7.66597        -0.001136      0.000802     -0.000711
      0.50210     -3.07519     11.38785        -0.000629     -0.001398     -0.001920
      3.97092      0.25196      5.81688        -0.000753     -0.001623      0.000662
      3.71530      7.22719      0.35911         0.000629      0.001398      0.001920
      1.43586      4.32419      8.59071        -0.000528     -0.000208     -0.001419
      0.83140      3.04469      0.39988         0.001613      0.000301     -0.000983
      2.83338      0.48421      8.61510        -0.000303      0.000427      0.001818
      1.23805      1.48021      4.96700        -0.000086     -0.000628     -0.001447
      0.41901      6.10327      4.04066         0.000434      0.000037     -0.000528
      1.31839     -1.05788      6.89596         0.000144      0.000947     -0.000529
      3.38601      1.10731     11.34708        -0.001613     -0.000301      0.000983
      2.78154     -0.17220      3.15625         0.000528      0.000208      0.001419
      3.09065      2.09633      1.33968         0.000507      0.000688     -0.000145
      2.97936      2.67179      6.77996         0.000086      0.000628      0.001447
      2.07823      2.38256      8.57800         0.000599      0.001085      0.001412
     -0.28330     -1.71844      5.90844         0.000000      0.000000      0.000000
      2.13917      1.76944      3.16896        -0.000599     -0.001085     -0.001412
      2.18379     -1.35836      8.66733        -0.000700      0.001891      0.000033
     -0.37813      2.06213      5.87576         0.000000      0.000000      0.000000
      2.03361      5.51036      3.07963         0.000700     -0.001891     -0.000033
      4.69167      1.60946      0.43844        -0.000041      0.000698     -0.001918
     -0.47427      2.54254     11.30852         0.000041     -0.000698      0.001918
 -----------------------------------------------------------------------------------
    total drift:                               -0.000000     -0.000000      0.000000
```

Strain 2 reversed is ε₂ = −1%.

```
the start, in the cell that it came from
   1 F= -.32882224E+03 E0= -.32882224E+03  d E =-.430965E-37  mag=     1.0000
point 1
DAV:  25    -0.328782077048E+03    0.47037E-06   -0.28550E-06  6780   0.361E-02
   1 F= -.32878208E+03 E0= -.32878208E+03  d E =-.853619E-44  mag=     1.0000
  in kB       0.45524    22.27031    -4.62014     4.53423     1.32714    -0.80512
  largest force 391.0 meV/Å
point 2
DAV:  25    -0.328807471695E+03   -0.11825E-05   -0.27840E-06  7070   0.389E-02
   1 F= -.32880747E+03 E0= -.32880747E+03  d E =-.356565E-47  mag=     1.0000
  in kB     -10.64531    -2.42387    -8.00362     0.23465     0.59304     0.96111
  largest force 63.9 meV/Å
point 3
DAV:  30    -0.328801037475E+03   -0.11133E-05   -0.47138E-07  5690   0.150E-02
   1 F= -.32880104E+03 E0= -.32880104E+03  d E =-.134169E-48  mag=     1.0000
  in kB     -10.26420    -2.58777    -9.68970    -1.64983     0.64045     0.11384
  largest force 121.2 meV/Å
point 4
DAV:  21    -0.328811137072E+03   -0.11266E-05   -0.24546E-06  7210   0.288E-02
   1 F= -.32881114E+03 E0= -.32881114E+03  d E =-.311031E-45  mag=     1.0000
  in kB      -8.49139     0.45241    -8.05759    -0.27383     0.93996    -0.10657
  largest force 18.2 meV/Å
point 5
DAV:  14    -0.328811482920E+03   -0.37297E-06   -0.18872E-06  6260   0.200E-02
   1 F= -.32881148E+03 E0= -.32881148E+03  d E =-.122670E-45  mag=     1.0000
  in kB      -8.69082     0.55346    -7.77428    -0.41312     0.77479     0.34056
  largest force 12.0 meV/Å
point 6
DAV:  14    -0.328811570757E+03   -0.25234E-06   -0.50035E-07  5600   0.144E-02
   1 F= -.32881157E+03 E0= -.32881157E+03  d E =-.118651E-45  mag=     1.0000
  in kB      -8.85466     0.44436    -8.06361    -0.41450     0.83001     0.31500
  largest force 4.6 meV/Å
point 7
DAV:  14    -0.328811546835E+03   -0.61048E-06   -0.59417E-07  5600   0.153E-02
   1 F= -.32881155E+03 E0= -.32881155E+03  d E =-.114477E-45  mag=     1.0000
  in kB      -8.82973     0.37067    -7.98598    -0.44852     0.87593     0.32077
  largest force 6.7 meV/Å
point 8
DAV:  14    -0.328811562911E+03   -0.50342E-07   -0.44286E-07  5600   0.126E-02
   1 F= -.32881156E+03 E0= -.32881156E+03  d E =-.900462E-46  mag=     1.0000
  in kB      -8.80594     0.45059    -8.03967    -0.40051     0.79402     0.24036
  largest force 4.9 meV/Å
point 9
DAV:  14    -0.328811569395E+03   -0.29636E-06   -0.41418E-07  5600   0.137E-02
   1 F= -.32881157E+03 E0= -.32881157E+03  d E =-.131941E-45  mag=     1.0000
  in kB      -8.87489     0.41674    -7.99379    -0.39200     0.82911     0.34787
  largest force 6.3 meV/Å
point 10
DAV:  14    -0.328811568742E+03   -0.30793E-06   -0.45956E-07  5600   0.130E-02
   1 F= -.32881157E+03 E0= -.32881157E+03  d E =-.103640E-45  mag=     1.0000
  in kB      -8.81325     0.36768    -8.01786    -0.42382     0.82530     0.26743
  largest force 4.7 meV/Å
point 11
DAV:  14    -0.328811579372E+03   -0.72832E-08   -0.42243E-07  5600   0.127E-02
   1 F= -.32881158E+03 E0= -.32881158E+03  d E =-.135271E-45  mag=     1.0000
  in kB      -8.83106     0.43498    -8.03196    -0.40025     0.83950     0.24483
  largest force 4.9 meV/Å
point 12
DAV:  14    -0.328811580132E+03   -0.60019E-07   -0.34572E-07  5615   0.664E-03
   1 F= -.32881158E+03 E0= -.32881158E+03  d E =-.134662E-45  mag=     1.0000
  in kB      -8.83448     0.43420    -8.03915    -0.40344     0.83574     0.24678
  largest force 2.4 meV/Å
```

The last point's cell, positions and forces are:

```
  volume of cell :      434.54
      direct lattice vectors                 reciprocal lattice vectors
     4.973659700  0.027196600 -0.004558800     0.201040728  0.005242994  0.011134157
    -0.189663800  7.411408300 -0.065368100    -0.000704248  0.135248878  0.038523746
    -0.566593400 -3.368824900 11.816887400     0.000073663  0.000750186  0.084842053

 POSITION                                       TOTAL-FORCE (eV/Angst)
 -----------------------------------------------------------------------------------
      1.13089      1.98750     10.39869        -0.000099     -0.002013     -0.001072
      0.65264     -0.74440      9.56913        -0.000164     -0.000730     -0.001052
      0.55655      1.06407      2.17156        -0.000744     -0.000626     -0.000109
      1.09199      5.64960      1.25394         0.000324     -0.001350     -0.000675
      3.12542     -1.57982     10.49302        -0.000324      0.001350      0.000675
      3.66085      3.00571      9.57540         0.000744      0.000626      0.000109
      1.31997      3.58104      3.14207        -0.000292      0.000366      0.002341
      3.74529      2.39819      4.08876        -0.000019      0.000291      0.001969
      2.90162      5.08231      4.85045        -0.000095      0.001036      0.000063
      3.78971     -1.95019      7.70802        -0.000021     -0.000032     -0.000302
      0.30360      3.83527      5.93145         0.000260      0.000457      0.000323
      3.56476      4.81418      2.17783         0.000164      0.000730      0.001052
      0.47212      1.67159      7.65820         0.000019     -0.000291     -0.001969
      0.49926     -3.00495     11.37935        -0.000463     -0.000343      0.001024
      3.91380      0.23451      5.81551        -0.000260     -0.000457     -0.000323
      3.71814      7.07473      0.36761         0.000463      0.000343     -0.001024
      1.38020      4.23187      8.59193         0.000025      0.000208      0.002069
      0.85798      3.01358      0.39440        -0.000358      0.000177      0.001356
      2.89743      0.48874      8.60489         0.000292     -0.000366     -0.002341
      1.22712      1.40755      4.97009         0.000531     -0.000883     -0.000245
      0.42769      6.01997      4.03894         0.000021      0.000032      0.000302
      1.31578     -1.01253      6.89651         0.000095     -0.001036     -0.000063
      3.35943      1.05620     11.35256         0.000358     -0.000177     -0.001356
      2.83720     -0.16209      3.15503        -0.000025     -0.000208     -0.002069
      3.08651      2.08228      1.34827         0.000099      0.002013      0.001072
      2.99028      2.66223      6.77687        -0.000531      0.000883      0.000245
      2.08247      2.33794      8.57061         0.000481     -0.001132      0.000026
     -0.28330     -1.68441      5.90844         0.000000      0.000000     -0.000000
      2.13494      1.73184      3.17635        -0.000481      0.001132     -0.000026
      2.18401     -1.32464      8.66430        -0.000149     -0.000654     -0.000563
     -0.37813      2.02129      5.87576         0.000000      0.000000     -0.000000
      2.03339      5.39442      3.08267         0.000149      0.000654      0.000563
      4.68426      1.60054      0.44361        -0.000568     -0.000952     -0.000910
     -0.46686      2.46924     11.30335         0.000568      0.000952      0.000910
 -----------------------------------------------------------------------------------
    total drift:                                0.000000      0.000000      0.000000
```

Strain 3 is ε₃ = 1%.

```
the start, in the cell that it came from
   1 F= -.32882224E+03 E0= -.32882224E+03  d E =-.194149E-41  mag=     1.0000
point 1
DAV:  26    -0.328791626633E+03   -0.12979E-05   -0.50885E-06  7160   0.254E-02
   1 F= -.32879163E+03 E0= -.32879163E+03  d E =-.276191E-26  mag=     1.0000
  in kB     -20.84930   -12.54304   -30.38095     1.93470     1.00836    -3.01239
  largest force 216.5 meV/Å
point 2
DAV:  21    -0.328807288840E+03   -0.43155E-06   -0.32666E-06  7760   0.162E-02
   1 F= -.32880729E+03 E0= -.32880729E+03  d E =-.252282E-18  mag=     1.0000
  in kB     -13.57034    -9.67264   -17.08339    -0.18640    -0.28566    -1.09544
  largest force 53.7 meV/Å
point 3
DAV:  24    -0.328806675913E+03   -0.13538E-05   -0.81810E-07  6110   0.231E-02
   1 F= -.32880668E+03 E0= -.32880668E+03  d E =-.182952E-18  mag=     1.0000
  in kB     -11.57788    -8.23250   -17.17581    -0.06865    -0.65262    -1.61601
  largest force 37.0 meV/Å
point 4
DAV:  13    -0.328808678363E+03   -0.99820E-06   -0.29873E-06  7060   0.316E-02
   1 F= -.32880868E+03 E0= -.32880868E+03  d E =-.140822E-18  mag=     1.0000
  in kB     -12.88520    -9.15118   -18.07499     0.11424    -0.14287    -1.62440
  largest force 16.9 meV/Å
point 5
DAV:  14    -0.328808653941E+03   -0.24666E-06   -0.28199E-06  7010   0.155E-02
   1 F= -.32880865E+03 E0= -.32880865E+03  d E =-.112069E-18  mag=     1.0000
  in kB     -13.13262    -9.30743   -17.99382     0.06323    -0.16147    -1.46921
  largest force 6.5 meV/Å
point 6
DAV:  14    -0.328808665503E+03    0.12398E-06   -0.59531E-07  5630   0.161E-02
   1 F= -.32880867E+03 E0= -.32880867E+03  d E =-.716472E-19  mag=     1.0000
  in kB     -13.32460    -9.51074   -17.90360    -0.03428    -0.29287    -1.43743
  largest force 23.1 meV/Å
point 7
DAV:  14    -0.328808760560E+03   -0.71952E-07   -0.66288E-07  5720   0.141E-02
   1 F= -.32880876E+03 E0= -.32880876E+03  d E =-.963785E-19  mag=     1.0000
  in kB     -13.13884    -9.32177   -17.97182    -0.01913    -0.19398    -1.45180
  largest force 4.8 meV/Å
point 8
DAV:  14    -0.328808692383E+03   -0.54519E-07   -0.69412E-07  5800   0.149E-02
   1 F= -.32880869E+03 E0= -.32880869E+03  d E =-.125756E-18  mag=     1.0000
  in kB     -12.96440    -9.13552   -18.15878     0.09882    -0.16540    -1.58193
  largest force 20.0 meV/Å
point 9
DAV:  14    -0.328808774914E+03   -0.29329E-07   -0.45231E-07  5610   0.132E-02
   1 F= -.32880877E+03 E0= -.32880877E+03  d E =-.108912E-18  mag=     1.0000
  in kB     -13.10841    -9.23896   -17.97759     0.00544    -0.25125    -1.42486
  largest force 4.8 meV/Å
point 10
DAV:  14    -0.328808765756E+03    0.61656E-07   -0.27433E-07  5600   0.105E-02
   1 F= -.32880877E+03 E0= -.32880877E+03  d E =-.983135E-19  mag=     1.0000
  in kB     -13.22385    -9.35507   -17.98896     0.00641    -0.25105    -1.43173
  largest force 10.1 meV/Å
point 11
DAV:  14    -0.328808785114E+03   -0.18939E-07   -0.36232E-07  5585   0.111E-02
   1 F= -.32880879E+03 E0= -.32880879E+03  d E =-.908290E-19  mag=     1.0000
  in kB     -13.07638    -9.27412   -18.05710     0.00935    -0.22400    -1.51546
  largest force 3.0 meV/Å
point 12
DAV:  14    -0.328808785158E+03   -0.44311E-08   -0.65297E-08  5510   0.478E-03
   1 F= -.32880879E+03 E0= -.32880879E+03  d E =-.910981E-19  mag=     1.0000
  in kB     -13.05980    -9.25239   -18.02814     0.01300    -0.22342    -1.52000
  largest force 2.4 meV/Å
```

The last point's cell, positions and forces are:

```
  volume of cell :      443.32
      direct lattice vectors                 reciprocal lattice vectors
     4.973659700  0.027471300 -0.004604400     0.201040728  0.005190564  0.011023918
    -0.189663800  7.486271000 -0.066021800    -0.000704247  0.133896389  0.038142322
    -0.566593400 -3.402853400 11.935056300     0.000073663  0.000742684  0.084002032

 POSITION                                       TOTAL-FORCE (eV/Angst)
 -----------------------------------------------------------------------------------
      1.11530      2.01302     10.50249        -0.000531     -0.000273     -0.000020
      0.65393     -0.80076      9.66512         0.000581     -0.000174      0.001450
      0.56288      1.10200      2.17233        -0.000344      0.000427     -0.000283
      1.08740      5.71169      1.26885        -0.001596      0.001291      0.000378
      3.13000     -1.60080     10.59558         0.001596     -0.001291     -0.000378
      3.65452      3.00889      9.69210         0.000344     -0.000427      0.000283
      1.35084      3.63650      3.15959         0.000363     -0.000142     -0.000181
      3.73622      2.41158      4.14709         0.001664     -0.000205      0.001684
      2.90088      5.16601      4.88036        -0.000079     -0.000265     -0.000588
      3.79266     -1.95533      7.77421         0.000078      0.000243      0.000140
      0.26846      3.87046      5.98566         0.000219      0.001720     -0.000329
      3.56347      4.91165      2.19931        -0.000581      0.000174     -0.001450
      0.48119      1.69931      7.71734        -0.001664      0.000205     -0.001684
      0.49728     -3.04382     11.49594         0.000343     -0.000496     -0.000030
      3.94894      0.24043      5.87877        -0.000219     -0.001720      0.000329
      3.72012      7.15471      0.36849        -0.000343      0.000496      0.000030
      1.41686      4.26197      8.67953        -0.000037      0.000090     -0.000469
      0.85358      3.02566      0.37045        -0.000161      0.000383      0.001048
      2.86656      0.47439      8.70484        -0.000363      0.000142      0.000181
      1.22216      1.45747      4.99860         0.001637      0.000108     -0.001617
      0.42475      6.06622      4.09022        -0.000078     -0.000243     -0.000140
      1.31653     -1.05513      6.98407         0.000079      0.000265      0.000588
      3.36382      1.08523     11.49398         0.000161     -0.000383     -0.001048
      2.80054     -0.15108      3.18490         0.000037     -0.000090      0.000469
      3.10210      2.09787      1.36194         0.000531      0.000273      0.000020
      2.99524      2.65342      6.86584        -0.001637     -0.000108      0.001617
      2.08264      2.34472      8.66631         0.000453      0.000657     -0.000237
     -0.28330     -1.70143      5.96753        -0.000000     -0.000000      0.000000
      2.13476      1.76617      3.19812        -0.000453     -0.000657      0.000237
      2.18983     -1.35659      8.75392         0.000343      0.001469     -0.000220
     -0.37813      2.04171      5.93452        -0.000000     -0.000000      0.000000
      2.02757      5.46748      3.11051        -0.000343     -0.001469      0.000220
      4.68751      1.60865      0.43522         0.001726      0.000736     -0.000798
     -0.47011      2.50224     11.42921        -0.001726     -0.000736      0.000798
 -----------------------------------------------------------------------------------
    total drift:                                0.000000     -0.000000     -0.000000
```

Strain 3 reversed is ε₃ = −1%.

```
the start, in the cell that it came from
   1 F= -.32881816E+03 E0= -.32881816E+03  d E =-.263753E-51  mag=     1.0000
point 1
DAV:  63    -0.328790855059E+03   -0.28811E-06   -0.36508E-06  7552   0.480E-02
   1 F= -.32879086E+03 E0= -.32879086E+03  d E =-.185009E-48  mag=     1.0000
  in kB       4.13174    -5.31313    15.08578    -1.94878    -0.79769     4.13217
  largest force 238.0 meV/Å
point 2
DAV:  25    -0.328806464228E+03   -0.42298E-06   -0.16327E-06  6672   0.227E-02
   1 F= -.32880646E+03 E0= -.32880646E+03  d E =-.201667E-55  mag=     1.0000
  in kB      -3.77267    -7.65173    -0.68834     0.44003     0.80523     1.15192
  largest force 96.2 meV/Å
point 3
DAV:  56    -0.328806485591E+03   -0.12237E-05   -0.31677E-06  7050   0.188E-02
   1 F= -.32880649E+03 E0= -.32880649E+03  d E =-.121722E-34  mag=     1.0000
  in kB      -3.73586    -7.57903    -0.65464     0.44014     0.87990     1.17704
  largest force 98.3 meV/Å
point 4
DAV:  21    -0.328804753766E+03    0.19321E-06   -0.43301E-06  7210   0.255E-02
   1 F= -.32880475E+03 E0= -.32880475E+03  d E =-.315197E-32  mag=     1.0000
  in kB      -5.16446   -10.14374     2.78460    -0.31062     0.69351     2.57646
  largest force 63.0 meV/Å
point 5
DAV:  14    -0.328808960933E+03   -0.23063E-06   -0.23693E-06  7390   0.278E-02
   1 F= -.32880896E+03 E0= -.32880896E+03  d E =-.755140E-33  mag=     1.0000
  in kB      -3.99517    -8.66062     1.54921    -0.02181     0.39644     1.97805
  largest force 30.0 meV/Å
point 6
DAV:  14    -0.328809259390E+03   -0.13169E-07   -0.80897E-07  5980   0.166E-02
   1 F= -.32880926E+03 E0= -.32880926E+03  d E =-.705750E-33  mag=     1.0000
  in kB      -3.86442    -8.40881     1.24689     0.08832     0.48409     1.66919
  largest force 10.4 meV/Å
point 7
DAV:  14    -0.328809364613E+03   -0.25133E-06   -0.98911E-07  5730   0.187E-02
   1 F= -.32880936E+03 E0= -.32880936E+03  d E =-.166435E-32  mag=     1.0000
  in kB      -3.87870    -8.34845     1.08817     0.09605     0.69088     1.80463
  largest force 22.9 meV/Å
point 8
DAV:  14    -0.328809382761E+03   -0.11747E-06   -0.61556E-07  5810   0.156E-02
   1 F= -.32880938E+03 E0= -.32880938E+03  d E =-.171178E-32  mag=     1.0000
  in kB      -3.93074    -8.56640     1.29206     0.08131     0.49476     1.77832
  largest force 9.0 meV/Å
point 9
DAV:  14    -0.328809390960E+03    0.24105E-07   -0.60561E-07  5650   0.157E-02
   1 F= -.32880939E+03 E0= -.32880939E+03  d E =-.233955E-32  mag=     1.0000
  in kB      -4.00857    -8.52703     1.32373     0.12402     0.57810     1.82837
  largest force 8.9 meV/Å
point 10
DAV:  14    -0.328809434075E+03   -0.24821E-06   -0.54917E-07  5650   0.153E-02
   1 F= -.32880943E+03 E0= -.32880943E+03  d E =-.164922E-32  mag=     1.0000
  in kB      -3.87719    -8.45506     1.35314     0.04143     0.61503     1.81196
  largest force 5.5 meV/Å
point 11
DAV:  14    -0.328809452773E+03   -0.14524E-06   -0.57655E-07  5610   0.136E-02
   1 F= -.32880945E+03 E0= -.32880945E+03  d E =-.231930E-32  mag=     1.0000
  in kB      -3.91314    -8.54719     1.25118     0.11145     0.59271     1.80557
  largest force 6.8 meV/Å
point 12
DAV:  14    -0.328809464009E+03   -0.11460E-06   -0.30670E-07  5600   0.108E-02
   1 F= -.32880946E+03 E0= -.32880946E+03  d E =-.219959E-32  mag=     1.0000
  in kB      -3.89005    -8.46553     1.42215     0.08553     0.58556     1.85789
  largest force 3.3 meV/Å
point 13
DAV:  14    -0.328809464901E+03   -0.83535E-07   -0.90538E-08  5540   0.536E-03
   1 F= -.32880946E+03 E0= -.32880946E+03  d E =-.220480E-32  mag=     1.0000
  in kB      -3.91363    -8.49579     1.39024     0.08334     0.58441     1.86409
  largest force 2.6 meV/Å
```

The last point's cell, positions and forces are:

```
  volume of cell :      434.54
      direct lattice vectors                 reciprocal lattice vectors
     4.973659700  0.027471300 -0.004513200     0.201040728  0.005190564  0.011246623
    -0.189663800  7.486271000 -0.064714400    -0.000704247  0.133896389  0.038912874
    -0.566593400 -3.402853400 11.698718500     0.000073663  0.000742684  0.085699043

 POSITION                                       TOTAL-FORCE (eV/Angst)
 -----------------------------------------------------------------------------------
      1.13896      2.02442     10.30165        -0.000129      0.000299      0.001061
      0.63904     -0.76257      9.48010        -0.000204      0.000632     -0.000682
      0.55362      1.05753      2.17380         0.000189      0.000044     -0.000387
      1.09324      5.69724      1.23691         0.001152      0.000099     -0.000643
      3.12416     -1.58635     10.39258        -0.001152     -0.000099      0.000643
      3.66378      3.05336      9.45569        -0.000189     -0.000044      0.000387
      1.35285      3.61283      3.11787        -0.000508      0.001247     -0.000311
      3.76263      2.41476      4.02346        -0.001530     -0.000020     -0.002048
      2.89946      5.12640      4.82228        -0.000290      0.000137      0.000524
      3.79557     -1.94760      7.64083         0.000680     -0.000251      0.000053
      0.28190      3.86537      5.87669        -0.000268     -0.002011     -0.000610
      3.57836      4.87346      2.14939         0.000204     -0.000632      0.000682
      0.45477      1.69612      7.60603         0.001530      0.000020      0.002048
      0.50313     -3.03709     11.26871         0.000271      0.000215     -0.000307
      3.93550      0.24552      5.75280         0.000268      0.002011      0.000610
      3.71427      7.14797      0.36079        -0.000271     -0.000215      0.000307
      1.40003      4.29229      8.50396         0.000138     -0.000634     -0.000938
      0.83796      3.03099      0.41915         0.000444      0.000114     -0.001012
      2.86455      0.49806      8.51162         0.000508     -0.001247      0.000311
      1.24251      1.42862      4.93945        -0.001802     -0.000195      0.001273
      0.42184      6.05849      3.98866        -0.000680      0.000251     -0.000053
      1.31795     -1.01551      6.80721         0.000290     -0.000137     -0.000524
      3.37945      1.07990     11.21034        -0.000444     -0.000114      0.001012
      2.81737     -0.18140      3.12553        -0.000138      0.000634      0.000938
      3.07844      2.08647      1.32784         0.000129     -0.000299     -0.001061
      2.97489      2.68227      6.69004         0.001802      0.000195     -0.001273
      2.07723      2.37311      8.48041         0.000828      0.000847     -0.000079
     -0.28330     -1.70143      5.84936         0.000000      0.000000     -0.000000
      2.14018      1.73778      3.14908        -0.000828     -0.000847      0.000079
      2.17736     -1.32726      8.57673         0.000952      0.000984     -0.000496
     -0.37813      2.04171      5.81700         0.000000      0.000000     -0.000000
      2.04004      5.43815      3.05276        -0.000952     -0.000984      0.000496
      4.68859      1.60159      0.44665        -0.001468     -0.001043      0.001126
     -0.47119      2.50929     11.18284         0.001468      0.001043     -0.001126
 -----------------------------------------------------------------------------------
    total drift:                                0.000000     -0.000000      0.000000
```

Strain 4 is ε₄ = 1.5%.

```
the start, in the cell that it came from
   1 F= -.32882223E+03 E0= -.32882223E+03  d E =-.191572E-29  mag=     1.0000
point 1
DAV:  26    -0.328814187739E+03   -0.12521E-06   -0.13809E-05  9880   0.110E-01
   1 F= -.32881419E+03 E0= -.32881419E+03  d E =-.110653E-27  mag=     1.0000
  in kB     -10.95147   -10.52911    -7.04523     1.37401    -4.11414     3.17363
  largest force 115.0 meV/Å
point 2
DAV:  14    -0.328817737986E+03   -0.10390E-05   -0.13167E-05 11010   0.308E-02
   1 F= -.32881774E+03 E0= -.32881774E+03  d E =-.656171E-25  mag=     1.0000
  in kB      -8.97970    -9.47931    -9.63677     0.07311    -1.45559    -0.04945
  largest force 56.2 meV/Å
point 3
DAV:  12    -0.328818224574E+03   -0.77057E-06   -0.47929E-06  7810   0.275E-02
   1 F= -.32881822E+03 E0= -.32881822E+03  d E =-.517068E-25  mag=     1.0000
  in kB      -8.95225    -9.68966    -9.57637    -0.18752    -1.70987     0.13095
  largest force 18.7 meV/Å
point 4
DAV:  11    -0.328818516612E+03   -0.16968E-05   -0.20637E-06  6780   0.290E-02
   1 F= -.32881852E+03 E0= -.32881852E+03  d E =-.465221E-25  mag=     1.0000
  in kB      -9.50265   -10.08744    -8.94982    -0.03301    -2.09842     0.64464
  largest force 28.0 meV/Å
point 5
DAV:  14    -0.328818633528E+03   -0.76761E-07   -0.13966E-06  6040   0.182E-02
   1 F= -.32881863E+03 E0= -.32881863E+03  d E =-.289716E-25  mag=     1.0000
  in kB      -9.28703    -9.69496    -9.22302     0.03278    -1.93812     0.49327
  largest force 7.5 meV/Å
point 6
DAV:  14    -0.328818655580E+03   -0.19670E-06   -0.54796E-07  5630   0.153E-02
   1 F= -.32881866E+03 E0= -.32881866E+03  d E =-.570145E-25  mag=     1.0000
  in kB      -9.21099    -9.78746    -9.42225     0.03003    -1.90032     0.34510
  largest force 9.8 meV/Å
point 7
DAV:  14    -0.328818656792E+03   -0.18632E-06   -0.60411E-07  5690   0.156E-02
   1 F= -.32881866E+03 E0= -.32881866E+03  d E =-.798879E-25  mag=     1.0000
  in kB      -9.28304    -9.96380    -9.09452    -0.02832    -1.87346     0.52571
  largest force 8.9 meV/Å
point 8
DAV:  14    -0.328818672807E+03    0.90513E-07   -0.60347E-07  5660   0.140E-02
   1 F= -.32881867E+03 E0= -.32881867E+03  d E =-.455724E-25  mag=     1.0000
  in kB      -9.29492    -9.82734    -9.21493    -0.00931    -1.93534     0.37904
  largest force 5.5 meV/Å
point 9
DAV:  14    -0.328818691432E+03   -0.18084E-06   -0.36080E-07  5600   0.121E-02
   1 F= -.32881869E+03 E0= -.32881869E+03  d E =-.564309E-25  mag=     1.0000
  in kB      -9.27801    -9.82309    -9.25625     0.04429    -1.88964     0.48334
  largest force 5.7 meV/Å
point 10
DAV:  14    -0.328818681571E+03   -0.73007E-07   -0.32735E-07  5600   0.108E-02
   1 F= -.32881868E+03 E0= -.32881868E+03  d E =-.548165E-25  mag=     1.0000
  in kB      -9.22619    -9.86151    -9.22949    -0.00873    -1.90327     0.41593
  largest force 5.3 meV/Å
point 11
DAV:  14    -0.328818687930E+03    0.18187E-06   -0.37604E-07  5600   0.115E-02
   1 F= -.32881869E+03 E0= -.32881869E+03  d E =-.604581E-25  mag=     1.0000
  in kB      -9.34245    -9.87465    -9.21800    -0.00672    -1.90612     0.41877
  largest force 5.0 meV/Å
point 12
DAV:  14    -0.328818687625E+03   -0.33397E-08   -0.60583E-08  5540   0.480E-03
   1 F= -.32881869E+03 E0= -.32881869E+03  d E =-.606703E-25  mag=     1.0000
  in kB      -9.32375    -9.85367    -9.20982    -0.00867    -1.90903     0.42297
  largest force 4.0 meV/Å
```

The last point's cell, positions and forces are:

```
  volume of cell :      438.90
      direct lattice vectors                 reciprocal lattice vectors
     4.973659700  0.027437100 -0.004352800     0.201040728  0.005107345  0.011095852
    -0.189663800  7.485780700 -0.009221100    -0.000704247  0.133614978  0.037521633
    -0.566593400 -3.314226700 11.791366000     0.000073664  0.000106375  0.084841255

 POSITION                                       TOTAL-FORCE (eV/Angst)
 -----------------------------------------------------------------------------------
      1.11546      2.09740     10.41883         0.000609      0.000005      0.001886
      0.64037     -0.72037      9.55473         0.000120      0.000327     -0.000566
      0.56788      1.08902      2.18107        -0.000350      0.000804      0.000564
      1.09496      5.71336      1.29648         0.000450      0.000499      0.000805
      3.12244     -1.51437     10.48131        -0.000450     -0.000499     -0.000805
      3.64952      3.10997      9.59672         0.000350     -0.000804     -0.000564
      1.35453      3.64510      3.16421        -0.000129      0.001254      0.000933
      3.75080      2.44592      4.09843        -0.002752      0.000252     -0.002912
      2.90101      5.17549      4.89904        -0.000400      0.000999      0.000096
      3.79193     -1.89069      7.69583         0.000130     -0.001168     -0.000609
      0.27791      3.91146      5.95687         0.000059     -0.002743     -0.001461
      3.57703      4.91936      2.22306        -0.000120     -0.000327      0.000566
      0.46660      1.75307      7.67936         0.002752     -0.000252      0.002912
      0.49892     -2.95422     11.35407        -0.000328     -0.000491      0.000255
      3.93949      0.28753      5.82092        -0.000059      0.002743      0.001461
      3.71848      7.15321      0.42372         0.000328      0.000491     -0.000255
      1.40043      4.34445      8.61938         0.000384     -0.000549      0.000145
      0.85493      3.02645      0.40157        -0.000772      0.000040      0.000205
      2.86287      0.55389      8.61358         0.000129     -0.001254     -0.000933
      1.23173      1.48303      4.98322        -0.003083      0.000133      0.001380
      0.42548      6.08968      4.08196        -0.000130      0.001168      0.000609
      1.31639     -0.97650      6.87875         0.000400     -0.000999     -0.000096
      3.36247      1.17254     11.37622         0.000772     -0.000040     -0.000205
      2.81697     -0.14546      3.15841        -0.000384      0.000549     -0.000145
      3.10194      2.10159      1.35896        -0.000609     -0.000005     -0.001886
      2.98567      2.71596      6.79457         0.003083     -0.000133     -0.001380
      2.07482      2.42800      8.59212        -0.000670     -0.002402      0.001120
     -0.28330     -1.65711      5.89568         0.000000     -0.000000     -0.000000
      2.14258      1.77099      3.18567         0.000670      0.002402     -0.001120
      2.18129     -1.27471      8.65042        -0.000178     -0.000928     -0.000705
     -0.37813      2.08578      5.89107         0.000000     -0.000000     -0.000000
      2.03611      5.47370      3.12737         0.000178      0.000928      0.000705
      4.69352      1.60506      0.44858        -0.000226      0.001077      0.000510
     -0.47612      2.59393     11.32921         0.000226     -0.001077     -0.000510
 -----------------------------------------------------------------------------------
    total drift:                                0.000000      0.000000     -0.000000
```

Strain 4 reversed is ε₄ = −1.5%.

```
the start, in the cell that it came from
   1 F= -.32882224E+03 E0= -.32882224E+03  d E =-.257666E-27  mag=     1.0000
point 1
DAV:  37    -0.328812873110E+03    0.29200E-06   -0.92648E-07  5810   0.262E-02
   1 F= -.32881287E+03 E0= -.32881287E+03  d E =-.691944E-24  mag=     1.0000
  in kB      -6.17076    -7.34821    -9.81770    -1.37148     4.39284    -2.72865
  largest force 115.2 meV/Å
point 2
DAV:  16    -0.328816490158E+03   -0.11004E-05   -0.49182E-06  7630   0.292E-02
   1 F= -.32881649E+03 E0= -.32881649E+03  d E =-.133280E-26  mag=     1.0000
  in kB      -8.45376    -8.60446    -7.97338     0.14598     1.65638     0.03456
  largest force 37.0 meV/Å
point 3
DAV:  14    -0.328816586988E+03   -0.68120E-06   -0.24300E-06  6740   0.246E-02
   1 F= -.32881659E+03 E0= -.32881659E+03  d E =-.317693E-25  mag=     1.0000
  in kB      -8.67757    -8.33774    -7.20976     0.42713     1.89145     0.46681
  largest force 25.2 meV/Å
point 4
DAV:   9    -0.328816750203E+03    0.57479E-06   -0.97152E-06 10990   0.438E-02
   1 F= -.32881675E+03 E0= -.32881675E+03  d E =-.110904E-24  mag=     1.0000
  in kB      -7.96960    -7.52255    -7.81647     0.08034     2.54534     0.05985
  largest force 23.9 meV/Å
point 5
DAV:  14    -0.328817344857E+03    0.23754E-06   -0.17154E-06  6380   0.177E-02
   1 F= -.32881734E+03 E0= -.32881734E+03  d E =-.408029E-25  mag=     1.0000
  in kB      -7.83244    -7.77647    -8.41930     0.01682     2.45874    -0.55573
  largest force 22.8 meV/Å
point 6
DAV:  14    -0.328817394293E+03   -0.67368E-07   -0.14956E-06  6030   0.186E-02
   1 F= -.32881739E+03 E0= -.32881739E+03  d E =-.110285E-25  mag=     1.0000
  in kB      -8.39892    -8.38126    -7.71783     0.22327     1.92879    -0.06454
  largest force 20.7 meV/Å
point 7
DAV:  14    -0.328817510170E+03    0.25686E-06   -0.56274E-07  5680   0.137E-02
   1 F= -.32881751E+03 E0= -.32881751E+03  d E =-.248670E-25  mag=     1.0000
  in kB      -8.18153    -8.04460    -7.90573     0.11761     2.11742    -0.14227
  largest force 3.8 meV/Å
point 8
DAV:  14    -0.328817467201E+03    0.37315E-06   -0.48151E-07  5600   0.136E-02
   1 F= -.32881747E+03 E0= -.32881747E+03  d E =-.259071E-25  mag=     1.0000
  in kB      -8.15761    -7.98548    -8.13318     0.15687     2.19414    -0.28362
  largest force 8.0 meV/Å
point 9
DAV:  14    -0.328817494663E+03   -0.10405E-08   -0.32982E-07  5600   0.120E-02
   1 F= -.32881749E+03 E0= -.32881749E+03  d E =-.206374E-25  mag=     1.0000
  in kB      -8.16374    -8.11273    -7.90972     0.14093     2.11934    -0.20415
  largest force 3.4 meV/Å
point 10
DAV:  14    -0.328817493782E+03    0.62639E-07   -0.10206E-07  5590   0.468E-03
   1 F= -.32881749E+03 E0= -.32881749E+03  d E =-.209385E-25  mag=     1.0000
  in kB      -8.14934    -8.09478    -7.90258     0.14174     2.12241    -0.20413
  largest force 1.6 meV/Å
```

The last point's cell, positions and forces are:

```
  volume of cell :      438.90
      direct lattice vectors                 reciprocal lattice vectors
     4.973659700  0.027505500 -0.004764800     0.201040728  0.005274367  0.011173715
    -0.189663800  7.486761300 -0.121515100    -0.000704248  0.134192865  0.039530192
    -0.566593400 -3.491480100 11.842408800     0.000073663  0.001379077  0.084852396

 POSITION                                       TOTAL-FORCE (eV/Angst)
 -----------------------------------------------------------------------------------
      1.14013      1.94306     10.38492        -0.000635      0.000336      0.001137
      0.65300     -0.83804      9.59258        -0.000485     -0.001251      0.000192
      0.54620      1.06627      2.16531         0.001030      0.000107     -0.000490
      1.08537      5.69382      1.20912         0.000439     -0.001273      0.000483
      3.13203     -1.67103     10.50701        -0.000439      0.001273     -0.000483
      3.67120      2.95651      9.55082        -0.001030     -0.000107      0.000490
      1.34930      3.59865      3.11048         0.000795     -0.000292     -0.000355
      3.74702      2.37606      4.07171         0.000603      0.000525     -0.000693
      2.90030      5.11300      4.80282         0.000026      0.000005      0.000085
      3.79520     -2.00936      7.71912         0.000447      0.001510     -0.000450
      0.27312      3.82444      5.90455         0.000072      0.000073     -0.000794
      3.56440      4.86083      2.12355         0.000485      0.001251     -0.000192
      0.47038      1.64673      7.64442        -0.000603     -0.000525      0.000693
      0.50202     -3.12588     11.41142        -0.000378     -0.000771     -0.000025
      3.94428      0.19835      5.81158        -0.000072     -0.000073      0.000794
      3.71539      7.14867      0.30471         0.000378      0.000771      0.000025
      1.41445      4.21612      8.56426         0.000221     -0.000348     -0.000513
      0.83558      3.03029      0.39107         0.000184      0.000436      0.000116
      2.86811      0.42414      8.60565        -0.000795      0.000292      0.000355
      1.23273      1.40125      4.95374         0.000223     -0.000504      0.001244
      0.42220      6.03215      3.99701        -0.000447     -0.001510      0.000450
      1.31710     -1.09022      6.91331        -0.000026     -0.000005     -0.000085
      3.38182      0.99250     11.32506        -0.000184     -0.000436     -0.000116
      2.80296     -0.19333      3.15187        -0.000221      0.000348      0.000513
      3.07728      2.07973      1.33121         0.000635     -0.000336     -0.001137
      2.98467      2.62154      6.76239        -0.000223      0.000504     -0.001244
      2.08492      2.29784      8.55659         0.000028      0.000629      0.001154
     -0.28330     -1.74574      5.92120         0.000000      0.000000     -0.000000
      2.13248      1.72494      3.15954        -0.000028     -0.000629     -0.001154
      2.18606     -1.40332      8.68104        -0.000550      0.001401      0.000050
     -0.37813      1.99764      5.86045         0.000000      0.000000     -0.000000
      2.03134      5.42611      3.03509         0.000550     -0.001401     -0.000050
      4.68212      1.60459      0.43347         0.001113      0.000901     -0.000098
     -0.46472      2.41820     11.28266        -0.001113     -0.000901      0.000098
 -----------------------------------------------------------------------------------
    total drift:                                0.000000     -0.000000      0.000000
```

Strain 5 is ε₅ = 1.5%.

```
the start, in the cell that it came from
   1 F= -.32882224E+03 E0= -.32882224E+03  d E =-.476018E-27  mag=     1.0000
point 1
DAV:  18    -0.328788341748E+03   -0.76232E-06   -0.25950E-06  6400   0.260E-02
   1 F= -.32878834E+03 E0= -.32878834E+03  d E =-.272453E-21  mag=     1.0000
  in kB      -2.13281    -7.32339   -13.17117    -2.71034     3.15227   -16.90884
  largest force 308.3 meV/Å
point 2
DAV:  18    -0.328808484658E+03   -0.54328E-06   -0.27219E-06  7120   0.211E-02
   1 F= -.32880848E+03 E0= -.32880848E+03  d E =-.108934E-24  mag=     1.0000
  in kB     -10.91331    -9.92921   -10.66433     0.20967     0.28431    -5.52348
  largest force 59.2 meV/Å
point 3
DAV:  14    -0.328809444258E+03   -0.51790E-06   -0.35016E-06  7420   0.287E-02
   1 F= -.32880944E+03 E0= -.32880944E+03  d E =-.223913E-26  mag=     1.0000
  in kB     -10.54838    -8.99004   -11.34840     0.43670     0.20948    -6.53847
  largest force 13.5 meV/Å
point 4
DAV:   9    -0.328809838278E+03   -0.65945E-06   -0.23619E-06  7810   0.223E-02
   1 F= -.32880984E+03 E0= -.32880984E+03  d E =-.180973E-25  mag=     1.0000
  in kB     -10.27455    -8.92736   -11.09126     0.17330     0.39686    -6.77887
  largest force 8.9 meV/Å
point 5
DAV:  14    -0.328809700737E+03   -0.24855E-07   -0.10020E-06  5750   0.190E-02
   1 F= -.32880970E+03 E0= -.32880970E+03  d E =-.144668E-25  mag=     1.0000
  in kB     -10.22293    -9.00447   -11.17591     0.14830     0.32531    -6.76407
  largest force 15.3 meV/Å
point 6
DAV:  14    -0.328809875376E+03   -0.70861E-07   -0.60382E-07  5730   0.148E-02
   1 F= -.32880988E+03 E0= -.32880988E+03  d E =-.151303E-25  mag=     1.0000
  in kB     -10.36656    -9.05314   -11.13378     0.26740     0.35591    -6.54089
  largest force 5.6 meV/Å
point 7
DAV:  14    -0.328809859380E+03   -0.28420E-07   -0.54267E-07  5650   0.145E-02
   1 F= -.32880986E+03 E0= -.32880986E+03  d E =-.154713E-25  mag=     1.0000
  in kB     -10.33956    -8.97818   -11.11920     0.24574     0.38632    -6.49129
  largest force 8.1 meV/Å
point 8
DAV:  14    -0.328809889008E+03    0.23465E-07   -0.38599E-07  5610   0.119E-02
   1 F= -.32880989E+03 E0= -.32880989E+03  d E =-.175291E-25  mag=     1.0000
  in kB     -10.35649    -9.07427   -11.14430     0.23144     0.38001    -6.57599
  largest force 3.6 meV/Å
point 9
DAV:  14    -0.328809918889E+03   -0.16100E-06   -0.60176E-07  5600   0.135E-02
   1 F= -.32880992E+03 E0= -.32880992E+03  d E =-.135806E-25  mag=     1.0000
  in kB     -10.38127    -9.00611   -11.07734     0.24766     0.40973    -6.46006
  largest force 6.3 meV/Å
point 10
DAV:  14    -0.328809925711E+03    0.97498E-09   -0.33586E-07  5600   0.120E-02
   1 F= -.32880993E+03 E0= -.32880993E+03  d E =-.203519E-25  mag=     1.0000
  in kB     -10.41702    -9.06836   -11.12113     0.25650     0.41464    -6.47809
  largest force 4.5 meV/Å
point 11
DAV:  14    -0.328809925394E+03    0.42142E-07   -0.75416E-08  5570   0.532E-03
   1 F= -.32880993E+03 E0= -.32880993E+03  d E =-.204131E-25  mag=     1.0000
  in kB     -10.37673    -9.02978   -11.08599     0.25439     0.41329    -6.47674
  largest force 2.3 meV/Å
```

The last point's cell, positions and forces are:

```
  volume of cell :      438.90
      direct lattice vectors                 reciprocal lattice vectors
     4.973625500  0.027471300  0.032743600     0.200968527  0.005190565  0.009626892
    -0.190154100  7.486271000 -0.066790600    -0.000993231  0.133896389  0.038531195
    -0.477966700 -3.402853400 11.812637900    -0.000562683  0.000742684  0.084846273

 POSITION                                       TOTAL-FORCE (eV/Angst)
 -----------------------------------------------------------------------------------
      1.18703      1.99499     10.41699        -0.000235     -0.001957     -0.000857
      0.69226     -0.79846      9.58895        -0.000778     -0.001231     -0.001184
      0.59566      1.10393      2.14986         0.000067      0.000890     -0.000299
      1.10874      5.71258      1.25964        -0.000097      0.000987     -0.000697
      3.19677     -1.60169     10.51895         0.000097     -0.000987      0.000697
      3.70984      3.00696      9.62873        -0.000067     -0.000890      0.000299
      1.39041      3.63663      3.14496        -0.000490      0.001385     -0.000507
      3.78368      2.40313      4.11987         0.000487      0.001003     -0.000021
      2.94280      5.16581      4.85693        -0.000139      0.000535     -0.000492
      3.84650     -1.96951      7.73856         0.000286     -0.000573     -0.000032
      0.31806      3.86892      5.91627        -0.000924     -0.000456      0.001901
      3.61324      4.90935      2.18964         0.000778      0.001231      0.001184
      0.52182      1.70776      7.65872        -0.000487     -0.001003      0.000021
      0.58891     -3.05470     11.36838         0.000219     -0.000265      0.000588
      3.98744      0.24197      5.86232         0.000924      0.000456     -0.001901
      3.71660      7.16559      0.41021        -0.000219      0.000265     -0.000588
      1.46254      4.26451      8.61506        -0.000045     -0.001452      0.000175
      0.86618      3.04477      0.38139         0.000599     -0.000361     -0.001292
      2.91509      0.47426      8.63363         0.000490     -0.001385      0.000507
      1.27613      1.43783      4.97107        -0.000032      0.002238     -0.000672
      0.45901      6.08040      4.04003        -0.000286      0.000573      0.000032
      1.36270     -1.05492      6.92166         0.000139     -0.000535      0.000492
      3.43932      1.06612     11.39720        -0.000599      0.000361      0.001292
      2.84296     -0.15362      3.16353         0.000045      0.001452     -0.000175
      3.11848      2.11590      1.36160         0.000235      0.001957      0.000857
      3.02938      2.67306      6.80752         0.000032     -0.002238      0.000672
      2.13412      2.34868      8.59963         0.000342     -0.000603      0.000942
     -0.23898     -1.70143      5.90632        -0.000000      0.000000     -0.000000
      2.17138      1.76220      3.17897        -0.000342      0.000603     -0.000942
      2.23671     -1.35487      8.69102        -0.000154     -0.001671     -0.000890
     -0.33406      2.04171      5.87292         0.000000      0.000000     -0.000000
      2.06879      5.46576      3.08758         0.000154      0.001671      0.000890
      4.71193      1.61765      0.45619        -0.000237     -0.000949     -0.000370
     -0.40643      2.49324     11.32240         0.000237      0.000949      0.000370
 -----------------------------------------------------------------------------------
    total drift:                                0.000000     -0.000000      0.000000
```

Strain 5 reversed is ε₅ = −1.5%.

```
the start, in the cell that it came from
   1 F= -.32882224E+03 E0= -.32882224E+03  d E =-.428573E-29  mag=     1.0000
point 1
DAV:  22    -0.328785924837E+03   -0.90274E-06   -0.21000E-06  6240   0.185E-02
   1 F= -.32878592E+03 E0= -.32878592E+03  d E =-.421756E-30  mag=     1.0000
  in kB     -14.25170   -10.35922    -2.70606     2.56304    -2.70671    17.37358
  largest force 291.2 meV/Å
point 2
DAV:  16    -0.328804434479E+03   -0.16961E-05   -0.34157E-06  7040   0.390E-02
   1 F= -.32880443E+03 E0= -.32880443E+03  d E =-.510910E-25  mag=     1.0000
  in kB      -5.66324    -7.58912    -7.49613    -0.18553     0.41359     4.33190
  largest force 101.2 meV/Å
point 3
DAV:  16    -0.328807261055E+03   -0.15708E-05   -0.83507E-06  8990   0.316E-02
   1 F= -.32880726E+03 E0= -.32880726E+03  d E =-.209995E-24  mag=     1.0000
  in kB      -6.85604    -9.14310    -5.36272    -0.45834     0.07381     5.90444
  largest force 40.7 meV/Å
point 4
DAV:  14    -0.328806698722E+03   -0.10667E-05   -0.12490E-06  6440   0.229E-02
   1 F= -.32880670E+03 E0= -.32880670E+03  d E =-.158000E-25  mag=     1.0000
  in kB      -7.57797    -9.09476    -5.93933    -0.17503    -0.57583     6.92586
  largest force 42.1 meV/Å
point 5
DAV:  14    -0.328808282148E+03   -0.18613E-06   -0.20730E-06  6640   0.222E-02
   1 F= -.32880828E+03 E0= -.32880828E+03  d E =-.388588E-25  mag=     1.0000
  in kB      -7.06880    -8.68952    -6.08896     0.02509    -0.01005     6.33738
  largest force 13.6 meV/Å
point 6
DAV:  14    -0.328808381994E+03   -0.55450E-07   -0.53049E-07  5630   0.137E-02
   1 F= -.32880838E+03 E0= -.32880838E+03  d E =-.574553E-25  mag=     1.0000
  in kB      -7.14810    -8.87460    -5.88457    -0.07421    -0.05813     6.42971
  largest force 9.5 meV/Å
point 7
DAV:  14    -0.328808434182E+03    0.10639E-06   -0.38331E-07  5630   0.127E-02
   1 F= -.32880843E+03 E0= -.32880843E+03  d E =-.673769E-25  mag=     1.0000
  in kB      -7.14074    -8.95555    -5.84025    -0.18399    -0.10347     6.33840
  largest force 12.3 meV/Å
point 8
DAV:  14    -0.328808449013E+03   -0.94180E-07   -0.57437E-07  5600   0.136E-02
   1 F= -.32880845E+03 E0= -.32880845E+03  d E =-.448554E-25  mag=     1.0000
  in kB      -7.05810    -8.80625    -5.96448    -0.11037    -0.01938     6.42370
  largest force 8.2 meV/Å
point 9
DAV:  14    -0.328808455254E+03   -0.69173E-07   -0.60424E-07  5730   0.136E-02
   1 F= -.32880846E+03 E0= -.32880846E+03  d E =-.357049E-25  mag=     1.0000
  in kB      -7.16797    -8.77466    -6.05589    -0.00216    -0.09161     6.44320
  largest force 8.3 meV/Å
point 10
DAV:  14    -0.328808514079E+03   -0.48705E-07   -0.44420E-07  5630   0.123E-02
   1 F= -.32880851E+03 E0= -.32880851E+03  d E =-.500520E-25  mag=     1.0000
  in kB      -7.11407    -8.88111    -5.82964    -0.13832    -0.13535     6.45309
  largest force 8.0 meV/Å
point 11
DAV:  14    -0.328808497106E+03    0.64552E-07   -0.47046E-07  5600   0.128E-02
   1 F= -.32880850E+03 E0= -.32880850E+03  d E =-.474498E-25  mag=     1.0000
  in kB      -7.12063    -8.80957    -5.99725    -0.09586    -0.08273     6.40501
  largest force 5.0 meV/Å
point 12
DAV:  14    -0.328808516479E+03   -0.13471E-06   -0.42552E-07  5600   0.117E-02
   1 F= -.32880852E+03 E0= -.32880852E+03  d E =-.363842E-25  mag=     1.0000
  in kB      -7.09179    -8.81354    -5.98302    -0.08274    -0.09993     6.39801
  largest force 4.0 meV/Å
point 13
DAV:  14    -0.328808516713E+03   -0.83382E-08   -0.90576E-08  5540   0.522E-03
   1 F= -.32880852E+03 E0= -.32880852E+03  d E =-.363514E-25  mag=     1.0000
  in kB      -7.07314    -8.79594    -5.95750    -0.07858    -0.09983     6.39574
  largest force 3.0 meV/Å
```

The last point's cell, positions and forces are:

```
  volume of cell :      438.90
      direct lattice vectors                 reciprocal lattice vectors
     4.973693900  0.027471300 -0.041861200     0.201135548  0.005190563  0.012642674
    -0.189173500  7.486271000 -0.063945600    -0.000415343  0.133896389  0.038520630
    -0.655220100 -3.402853400 11.821136900     0.000710018  0.000742684  0.084847377

 POSITION                                       TOTAL-FORCE (eV/Angst)
 -----------------------------------------------------------------------------------
      1.06913      2.04694     10.38647        -0.001106      0.000915      0.001135
      0.60316     -0.76131      9.55732         0.000973     -0.000600      0.000906
      0.51583      1.05189      2.19809        -0.000280      0.000197     -0.000012
      1.06906      5.69410      1.24675         0.000193      0.001499     -0.000209
      3.06024     -1.58321     10.46858        -0.000193     -0.001499      0.000209
      3.61348      3.05900      9.51724         0.000280     -0.000197      0.000012
      1.31095      3.60932      3.13240         0.000443     -0.000117     -0.001133
      3.71309      2.41880      4.05028         0.002311     -0.000131      0.001919
      2.85666      5.12555      4.84560         0.000266     -0.000721     -0.000669
      3.74321     -1.93249      7.67650        -0.001018      0.001089      0.000217
      0.23317      3.86681      5.94203         0.000625      0.002305      0.000305
      3.52614      4.87220      2.15801        -0.000973      0.000600     -0.000906
      0.41621      1.69208      7.66505        -0.002311      0.000131     -0.001919
      0.41250     -3.02576     11.40005        -0.000880     -0.000501      0.000551
      3.89613      0.24408      5.77330        -0.000625     -0.002305     -0.000305
      3.71680      7.13665      0.31528         0.000880      0.000501     -0.000551
      1.35563      4.29348      8.56895        -0.000158      0.000172     -0.001075
      0.82252      3.01326      0.41456        -0.000486      0.001104      0.001875
      2.81835      0.50157      8.58293        -0.000443      0.000117      0.001133
      1.18819      1.44523      4.96753         0.002099     -0.000226     -0.002082
      0.38610      6.04337      4.03883         0.001018     -0.001089     -0.000217
      1.27264     -1.01466      6.86973        -0.000266      0.000721      0.000669
      3.30678      1.09763     11.30077         0.000486     -0.001104     -0.001875
      2.77367     -0.18259      3.14638         0.000158     -0.000172      0.001075
      3.06017      2.06395      1.32886         0.001106     -0.000915     -0.001135
      2.94111      2.66566      6.74780        -0.002099      0.000226      0.002082
      2.02887      2.37365      8.54787         0.001377      0.001584     -0.000000
     -0.32761     -1.70143      5.91057         0.000000     -0.000000     -0.000000
      2.10043      1.73724      3.16746        -0.001377     -0.001584      0.000000
      2.13267     -1.32557      8.63979        -0.000401      0.001102      0.000637
     -0.42220      2.04171      5.87860         0.000000     -0.000000     -0.000000
      1.99663      5.43645      3.07554         0.000401     -0.001102     -0.000637
      4.66349      1.59184      0.42630         0.000345      0.000508     -0.000836
     -0.53419      2.51905     11.28903        -0.000345     -0.000508      0.000836
 -----------------------------------------------------------------------------------
    total drift:                                0.000000      0.000000     -0.000000
```

Strain 6 is ε₆ = 1.5%.

```
the start, in the cell that it came from
   1 F= -.32882224E+03 E0= -.32882224E+03  d E =-.948959E-32  mag=     1.0000
point 1
DAV:  21    -0.328801000564E+03    0.83925E-06   -0.11961E-06  6420   0.333E-02
   1 F= -.32880100E+03 E0= -.32880100E+03  d E =-.464208E-22  mag=     1.0000
  in kB      -6.58849   -14.87788    -5.40329   -10.29277     1.54439    -2.45967
  largest force 418.7 meV/Å
point 2
DAV:  16    -0.328816468681E+03   -0.16438E-05   -0.54992E-06  8090   0.283E-02
   1 F= -.32881647E+03 E0= -.32881647E+03  d E =-.404434E-27  mag=     1.0000
  in kB      -8.23596    -8.25649    -9.50539    -0.79287     0.01460     0.10279
  largest force 45.6 meV/Å
point 3
DAV:  11    -0.328817461415E+03   -0.15519E-05   -0.46744E-06  7850   0.284E-02
   1 F= -.32881746E+03 E0= -.32881746E+03  d E =-.336124E-25  mag=     1.0000
  in kB      -8.38451    -7.30797    -8.23442    -1.51164     0.01733     0.57308
  largest force 33.9 meV/Å
point 4
DAV:   9    -0.328818109123E+03   -0.14425E-05   -0.88680E-06 12220   0.339E-02
   1 F= -.32881811E+03 E0= -.32881811E+03  d E =-.841186E-25  mag=     1.0000
  in kB      -8.82850    -8.55364    -8.31146    -2.17800     0.16045     0.42881
  largest force 17.6 meV/Å
point 5
DAV:  14    -0.328818084653E+03   -0.13243E-06   -0.13917E-06  6210   0.168E-02
   1 F= -.32881808E+03 E0= -.32881808E+03  d E =-.308383E-25  mag=     1.0000
  in kB      -8.40066    -8.57074    -8.55703    -2.12380     0.12582     0.25113
  largest force 16.2 meV/Å
point 6
DAV:  14    -0.328818283474E+03   -0.18507E-06   -0.96520E-07  5780   0.178E-02
   1 F= -.32881828E+03 E0= -.32881828E+03  d E =-.100165E-24  mag=     1.0000
  in kB      -8.55367    -8.20128    -8.48259    -1.87648     0.12076     0.45349
  largest force 8.9 meV/Å
point 7
DAV:  14    -0.328818246628E+03    0.99615E-07   -0.69745E-07  5630   0.168E-02
   1 F= -.32881825E+03 E0= -.32881825E+03  d E =-.699583E-25  mag=     1.0000
  in kB      -8.67087    -8.37310    -8.56580    -1.90243    -0.00140     0.27220
  largest force 9.3 meV/Å
point 8
DAV:  14    -0.328818274012E+03   -0.48931E-07   -0.55897E-07  5600   0.143E-02
   1 F= -.32881827E+03 E0= -.32881827E+03  d E =-.686703E-25  mag=     1.0000
  in kB      -8.63317    -8.47360    -8.51560    -2.01183     0.12634     0.37587
  largest force 9.4 meV/Å
point 9
DAV:  14    -0.328818303433E+03    0.62500E-07   -0.50895E-07  5600   0.130E-02
   1 F= -.32881830E+03 E0= -.32881830E+03  d E =-.105576E-24  mag=     1.0000
  in kB      -8.61037    -8.36012    -8.66032    -1.92998     0.09857     0.27706
  largest force 6.7 meV/Å
point 10
DAV:  14    -0.328818297884E+03   -0.17310E-06   -0.33931E-07  5600   0.107E-02
   1 F= -.32881830E+03 E0= -.32881830E+03  d E =-.934179E-25  mag=     1.0000
  in kB      -8.60116    -8.37088    -8.46881    -1.93817     0.07674     0.35531
  largest force 5.9 meV/Å
point 11
DAV:  14    -0.328818302815E+03    0.17539E-06   -0.40946E-07  5600   0.110E-02
   1 F= -.32881830E+03 E0= -.32881830E+03  d E =-.956464E-25  mag=     1.0000
  in kB      -8.67566    -8.38093    -8.57493    -1.95638     0.11107     0.33298
  largest force 4.4 meV/Å
point 12
DAV:  14    -0.328818302088E+03    0.53908E-07   -0.76353E-08  5555   0.552E-03
   1 F= -.32881830E+03 E0= -.32881830E+03  d E =-.959343E-25  mag=     1.0000
  in kB      -8.65517    -8.35955    -8.56072    -1.95895     0.10950     0.33730
  largest force 3.2 meV/Å
```

The last point's cell, positions and forces are:

```
  volume of cell :      438.90
      direct lattice vectors                 reciprocal lattice vectors
     4.973865700  0.064773700 -0.004558800     0.201013107  0.003682966  0.011134157
    -0.133516800  7.484848500 -0.065368100    -0.001708565  0.133909204  0.038523746
    -0.592114800 -3.407102900 11.816887400     0.000068097  0.000742173  0.084842053

 POSITION                                       TOTAL-FORCE (eV/Angst)
 -----------------------------------------------------------------------------------
      1.14355      2.02368     10.39639         0.000687     -0.002955     -0.000894
      0.63489     -0.75298      9.57144        -0.000312      0.000104     -0.000323
      0.57455      1.08443      2.17350        -0.001333     -0.000847     -0.000473
      1.13367      5.70466      1.25231         0.000126     -0.000132     -0.001031
      3.11456     -1.56214     10.49465        -0.000126      0.000132      0.001031
      3.67368      3.05809      9.57346         0.001333      0.000847      0.000473
      1.38336      3.63721      3.14169        -0.000581      0.000747     -0.000243
      3.76448      2.43101      4.08323        -0.002056     -0.000362     -0.001498
      2.94549      5.16770      4.85322         0.000230      0.000259      0.000134
      3.78169     -1.92809      7.70763         0.000441     -0.000164      0.000169
      0.30196      3.86161      5.92846        -0.000512     -0.002091     -0.000266
      3.61335      4.89550      2.17552         0.000312     -0.000104      0.000323
      0.48375      1.71151      7.66373         0.002056      0.000362      0.001498
      0.47402     -3.04831     11.37710         0.000194      0.001001      0.001018
      3.94627      0.28091      5.81850         0.000512      0.002091      0.000266
      3.77422      7.19083      0.36986        -0.000194     -0.001001     -0.001018
      1.43833      4.30344      8.59011         0.000413      0.000246      0.001102
      0.86461      3.02780      0.39851        -0.000756     -0.001142     -0.000497
      2.86488      0.50530      8.60527         0.000581     -0.000747      0.000243
      1.24819      1.43962      4.96994        -0.001490     -0.000643      0.000066
      0.46655      6.07061      4.03933        -0.000441      0.000164     -0.000169
      1.30275     -1.02518      6.89374        -0.000230     -0.000259     -0.000134
      3.38362      1.11472     11.34845         0.000756      0.001142      0.000497
      2.80990     -0.16092      3.15685        -0.000413     -0.000246     -0.001102
      3.10468      2.11884      1.35058        -0.000687      0.002955      0.000894
      3.00004      2.70290      6.77702         0.001490      0.000643     -0.000066
      2.09560      2.38297      8.57172        -0.000311     -0.001381      0.000889
     -0.29606     -1.70355      5.90844         0.000000     -0.000000     -0.000000
      2.15263      1.75955      3.17524         0.000311      0.001381     -0.000889
      2.17059     -1.31858      8.66465         0.000961     -0.000960      0.000470
     -0.36282      2.03887      5.87576         0.000000     -0.000000     -0.000000
      2.07765      5.46110      3.08231        -0.000961      0.000960     -0.000470
      4.70308      1.64487      0.44176        -0.000781     -0.001368      0.000132
     -0.45484      2.49765     11.30520         0.000781      0.001368     -0.000132
 -----------------------------------------------------------------------------------
    total drift:                                0.000000      0.000000      0.000000
```

Strain 6 reversed is ε₆ = −1.5%.

```
the start, in the cell that it came from
   1 F= -.32882225E+03 E0= -.32882225E+03  d E =-.152273E-49  mag=     1.0000
point 1
DAV:  16    -0.328800603116E+03   -0.16566E-05   -0.34273E-06  7180   0.345E-02
   1 F= -.32880060E+03 E0= -.32880060E+03  d E =-.485338E-37  mag=     1.0000
  in kB     -10.14370    -2.28195   -11.23395    10.46235    -1.11892     2.82749
  largest force 439.1 meV/Å
point 2
DAV:  12    -0.328817425902E+03   -0.12525E-05   -0.13948E-05 10700   0.720E-02
   1 F= -.32881743E+03 E0= -.32881743E+03  d E =-.273623E-27  mag=     1.0000
  in kB      -8.84432    -9.17966    -8.56642     1.90573     0.18169    -0.23547
  largest force 13.0 meV/Å
point 3
DAV:   8    -0.328817031349E+03   -0.80712E-06   -0.15167E-05 13170   0.523E-02
   1 F= -.32881703E+03 E0= -.32881703E+03  d E =-.108000E-25  mag=     1.0000
  in kB      -8.58325    -9.34371    -8.41048     1.59027     0.12846     0.01239
  largest force 20.0 meV/Å
point 4
DAV:   9    -0.328817627150E+03   -0.10233E-05   -0.34355E-06  9030   0.233E-02
   1 F= -.32881763E+03 E0= -.32881763E+03  d E =-.283189E-25  mag=     1.0000
  in kB      -8.56038    -9.43897    -8.24754     1.74736     0.14840    -0.05012
  largest force 10.6 meV/Å
point 5
DAV:  14    -0.328817517124E+03   -0.77581E-06   -0.16920E-06  5940   0.220E-02
   1 F= -.32881752E+03 E0= -.32881752E+03  d E =-.141265E-25  mag=     1.0000
  in kB      -8.49734    -9.50049    -8.29381     1.87253     0.13392     0.10588
  largest force 16.6 meV/Å
point 6
DAV:  14    -0.328817693705E+03    0.49724E-07   -0.62187E-07  5840   0.158E-02
   1 F= -.32881769E+03 E0= -.32881769E+03  d E =-.169003E-25  mag=     1.0000
  in kB      -8.65296    -9.44410    -8.41419     1.94745     0.14076     0.02346
  largest force 6.0 meV/Å
point 7
DAV:  14    -0.328817656537E+03   -0.20081E-06   -0.41217E-07  5650   0.127E-02
   1 F= -.32881766E+03 E0= -.32881766E+03  d E =-.135237E-25  mag=     1.0000
  in kB      -8.67283    -9.58889    -8.46671     2.12325     0.19308     0.12038
  largest force 8.0 meV/Å
point 8
DAV:  14    -0.328817709530E+03    0.11059E-06   -0.41262E-07  5600   0.107E-02
   1 F= -.32881771E+03 E0= -.32881771E+03  d E =-.157776E-25  mag=     1.0000
  in kB      -8.66835    -9.54129    -8.46045     2.01842     0.16201     0.01193
  largest force 4.9 meV/Å
point 9
DAV:  14    -0.328817671369E+03    0.44478E-07   -0.57827E-07  5610   0.148E-02
   1 F= -.32881767E+03 E0= -.32881767E+03  d E =-.226861E-25  mag=     1.0000
  in kB      -8.68720    -9.44056    -8.28518     1.91053     0.20763     0.10138
  largest force 6.4 meV/Å
point 10
DAV:  14    -0.328817729230E+03   -0.91211E-07   -0.47727E-07  5620   0.128E-02
   1 F= -.32881773E+03 E0= -.32881773E+03  d E =-.193562E-25  mag=     1.0000
  in kB      -8.70483    -9.54798    -8.40423     2.03281     0.19809     0.08871
  largest force 3.2 meV/Å
point 11
DAV:  14    -0.328817728935E+03    0.65178E-07   -0.14465E-07  5725   0.610E-03
   1 F= -.32881773E+03 E0= -.32881773E+03  d E =-.193618E-25  mag=     1.0000
  in kB      -8.69215    -9.53954    -8.39442     2.03346     0.19719     0.08963
  largest force 2.1 meV/Å
```

The last point's cell, positions and forces are:

```
  volume of cell :      438.90
      direct lattice vectors                 reciprocal lattice vectors
     4.973453700 -0.009831100 -0.004558800     0.201090967  0.006698745  0.011134156
    -0.245810800  7.487693500 -0.065368100     0.000299991  0.133898638  0.038523745
    -0.541072000 -3.398603900 11.816887400     0.000079238  0.000743278  0.084842053

 POSITION                                       TOTAL-FORCE (eV/Angst)
 -----------------------------------------------------------------------------------
      1.10858      2.01677     10.40907         0.001501     -0.000864     -0.001271
      0.65889     -0.80916      9.57738        -0.000404     -0.000591     -0.001012
      0.54278      1.07330      2.17140        -0.001168     -0.000660      0.000350
      1.04441      5.70360      1.25480         0.001065      0.000136     -0.000302
      3.14216     -1.62435     10.49216        -0.001065     -0.000136      0.000302
      3.64379      3.00596      9.57556         0.001168      0.000660     -0.000350
      1.32172      3.60879      3.13266        -0.000133     -0.000101     -0.000626
      3.73499      2.39292      4.08648        -0.000239     -0.000066      0.000786
      2.85585      5.12232      4.84822        -0.000154     -0.000224      0.000358
      3.80546     -1.97359      7.70685        -0.000339      0.000883     -0.000020
      0.24859      3.87437      5.93284        -0.000207     -0.000126      0.001170
      3.52768      4.88842      2.16958         0.000404      0.000591      0.001012
      0.45158      1.68634      7.66048         0.000239      0.000066     -0.000786
      0.52719     -3.03384     11.38841         0.000816      0.000638     -0.000028
      3.93798      0.20488      5.81412         0.000207      0.000126     -0.001170
      3.65939      7.11310      0.35855        -0.000816     -0.000638      0.000028
      1.37636      4.25448      8.59337         0.000432      0.000155     -0.001122
      0.82863      3.03186      0.39421         0.000070     -0.001018     -0.001616
      2.86485      0.47047      8.61430         0.000133      0.000101      0.000626
      1.21670      1.44677      4.96647        -0.000242      0.000378      0.000019
      0.38111      6.05285      4.04011         0.000339     -0.000883      0.000020
      1.33072     -1.04306      6.89874         0.000154      0.000224     -0.000358
      3.35794      1.04739     11.35275        -0.000070      0.001018      0.001616
      2.81021     -0.17522      3.15359        -0.000432     -0.000155      0.001122
      3.07799      2.06249      1.33789        -0.001501      0.000864      0.001271
      2.96987      2.63248      6.78049         0.000242     -0.000378     -0.000019
      2.06248      2.33992      8.57764         0.000464      0.000319      0.000227
     -0.27054     -1.69930      5.90844        -0.000000      0.000000     -0.000000
      2.12409      1.73934      3.16933        -0.000464     -0.000319     -0.000227
      2.19677     -1.36218      8.66681        -0.000772      0.000186     -0.000629
     -0.39344      2.04454      5.87576        -0.000000     -0.000000     -0.000000
      1.98980      5.44144      3.08015         0.000772     -0.000186      0.000629
      4.67643      1.56647      0.43848        -0.001538     -0.000378     -0.000159
     -0.48986      2.51279     11.30848         0.001538      0.000378      0.000159
 -----------------------------------------------------------------------------------
    total drift:                               -0.000000      0.000000      0.000000
```

### From the stresses to their changes

With a finite basis, VASP's normal stresses carry an offset, which its energies don't, and which falls as one over the volume. It can be read from any strain that changes the volume, provided that both its cells settled and stayed in the same state. Between the two signs, Simpson's rule gives the work per volume as (σ₊ + 4σ₀ + σ₋)·ε/3, and the excess of that over the rise in energy per volume, divided by the change in relative volume, is the offset.

| strain | work (MPa) | rise in energy (MPa) | change in relative volume | offset (GPa) |
| --- | --- | --- | --- | --- |
| 1 | 17.22 | 0.84 | 0.020 | 0.819 |
| 2 | 17.66 | 1.29 | 0.020 | 0.819 |
| 3 | 16.77 | 0.25 | 0.020 | 0.826 |

Their median, 0.819 GPa, times the unstrained volume over the cell's own, is taken off every normal stress from here on. The values span 0.008 GPa. That leaves the unstrained cell with a stress of 0.046 0.077 0.023 -0.017 -0.026 -0.002 GPa.

Strain 1. Less the offset, the relaxed stress is 0.610 0.054 0.489 0.023 0.102 -0.008 GPa, and the opposite strain's -0.542 0.089 -0.457 -0.049 -0.131 -0.001. Half their difference is 0.576 -0.018 0.473 0.036 0.116 -0.003 GPa. From the first points, with the atoms clamped, it is 2.291 0.881 1.266 0.166 -0.402 -0.118 GPa. The atoms relaxed away from where the strain put them. Taking half the difference between the two signs, the root mean square and the largest shift of each element are, in mÅ: F 15.2 and 22.7; Co 8.3 and 10.2; Mo 7.6 and 9.1.

Strain 2. Less the offset, the relaxed stress is 0.019 0.947 0.069 0.043 0.001 -0.039 GPa, and the opposite strain's 0.056 -0.870 -0.023 -0.084 -0.025 0.040. Half their difference is -0.018 0.909 0.046 0.064 0.013 -0.040 GPa. From the first points, with the atoms clamped, it is 0.885 3.012 0.377 0.113 -0.102 0.424 GPa. The atoms relaxed away from where the strain put them. Taking half the difference between the two signs, the root mean square and the largest shift of each element are, in mÅ: F 20.8 and 33.2; Co 3.6 and 4.4; Mo 8.2 and 12.4.

Strain 3. Less the offset, the relaxed stress is 0.495 0.115 0.992 0.022 0.152 -0.001 GPa, and the opposite strain's -0.436 0.023 -0.966 -0.058 -0.186 -0.008. Half their difference is 0.465 0.046 0.979 0.040 0.169 0.004 GPa. From the first points, with the atoms clamped, it is 1.257 0.370 2.282 -0.090 0.357 -0.194 GPa. The atoms relaxed away from where the strain put them. Taking half the difference between the two signs, the root mean square and the largest shift of each element are, in mÅ: F 20.5 and 31.9; Co 13.2 and 16.1; Mo 12.2 and 16.1.

Strain 4. Less the offset, the relaxed stress is 0.114 0.167 0.102 0.191 -0.042 0.001 GPa, and the opposite strain's -0.004 -0.009 -0.029 -0.212 0.020 -0.014. Half their difference is 0.059 0.088 0.065 0.202 -0.031 0.008 GPa. From the first points, with the atoms clamped, it is 0.239 0.159 -0.139 0.425 -0.295 -0.137 GPa. The atoms relaxed away from where the strain put them. Taking half the difference between the two signs, the root mean square and the largest shift of each element are, in mÅ: F 10.6 and 20.5; Co 4.2 and 5.1; Mo 6.2 and 7.9.

Strain 5. Less the offset, the relaxed stress is 0.219 0.084 0.290 -0.041 0.648 -0.025 GPa, and the opposite strain's -0.111 0.061 -0.223 0.010 -0.640 0.008. Half their difference is 0.165 0.012 0.256 -0.026 0.644 -0.017 GPa. From the first points, with the atoms clamped, it is -0.606 -0.152 0.523 -0.293 1.714 0.264 GPa. The atoms relaxed away from where the strain put them. Taking half the difference between the two signs, the root mean square and the largest shift of each element are, in mÅ: F 26.0 and 45.1; Co 16.3 and 19.9; Mo 24.3 and 31.8.

Strain 6. Less the offset, the relaxed stress is 0.047 0.017 0.037 -0.011 -0.034 0.196 GPa, and the opposite strain's 0.050 0.135 0.021 -0.020 -0.009 -0.203. Half their difference is -0.002 -0.059 0.008 0.004 -0.012 0.200 GPa. From the first points, with the atoms clamped, it is -0.178 0.630 -0.292 -0.133 0.264 1.038 GPa. The atoms relaxed away from where the strain put them. Taking half the difference between the two signs, the root mean square and the largest shift of each element are, in mÅ: F 11.6 and 24.2; Co 5.5 and 6.7; Mo 4.9 and 6.3.

### Checks

The energies give a second estimate of each strain's stiffness, ε·Cε/|ε|², which owes nothing to the stresses. It can be much noisier, since the number of plane waves changes in steps with the cell, and so is only a check against gross errors. The sag is the work done on a cell, by the trapezoid rule, less its rise in energy, as a mean over the two signs. It is near zero if the response is linear, and large if the atoms or electrons fell into another state.

| strain | stiffness from the stresses (GPa) | from the energies (GPa) | mean sag (meV/atom) | largest shift of an atom (mÅ) | largest stress that the fit misses (GPa) |
| --- | --- | --- | --- | --- | --- |
| 1 | 57.6 | 58.3 | -0.003 | 23.3 | 0.004 |
| 2 | 90.9 | 90.7 | 0.001 | 34.2 | 0.003 |
| 3 | 97.9 | 95.8 | 0.009 | 32.7 | 0.004 |
| 4 | 13.4 | 13.5 | 0.000 | 24.3 | 0.003 |
| 5 | 42.9 | 42.2 | 0.006 | 48.8 | 0.003 |
| 6 | 13.3 | 13.7 | -0.004 | 26.8 | 0.002 |

To test the k-mesh, strain 1's relaxed cells were calculated again on a 5×4×3 mesh, without relaxing further. Less the offset, the stress came out, in GPa, as:

```
strain 1          0.6129 0.0557 0.4861 0.0396 0.1032 -0.0030
strain 1 reversed -0.5373 0.0893 -0.4552 -0.0386 -0.1283 0.0015
```

Divided by the strain's smallest component, 1%, the change in half their difference moves a constant by at most 0.32 GPa.

To test the strain's size, strain 6 was repeated at half of it.

For ε₆ = 0.75%, the points were:

```
the start, in the cell that it came from
   1 F= -.32882215E+03 E0= -.32882215E+03  d E =-.129606E-48  mag=     1.0000
point 1
DAV:  27    -0.328817126239E+03   -0.55513E-06   -0.21212E-06  6760   0.504E-02
   1 F= -.32881713E+03 E0= -.32881713E+03  d E =-.341875E-25  mag=     1.0000
  in kB      -7.66951   -12.08165    -6.85593    -5.11507     0.87734    -1.07570
  largest force 211.6 meV/Å
point 2
DAV:  14    -0.328821131399E+03   -0.14350E-05   -0.42083E-06  7660   0.308E-02
   1 F= -.32882113E+03 E0= -.32882113E+03  d E =-.178570E-25  mag=     1.0000
  in kB      -8.50613    -8.73062    -8.91374    -0.46198     0.06916     0.14975
  largest force 18.6 meV/Å
point 3
DAV:   9    -0.328821429450E+03   -0.16546E-06   -0.22309E-06  7250   0.245E-02
   1 F= -.32882143E+03 E0= -.32882143E+03  d E =-.588408E-25  mag=     1.0000
  in kB      -8.78774    -8.69707    -8.64480    -0.71013     0.01734     0.11863
  largest force 16.5 meV/Å
point 4
DAV:   8    -0.328821339705E+03   -0.61518E-07   -0.12523E-06  7970   0.243E-02
   1 F= -.32882134E+03 E0= -.32882134E+03  d E =-.430958E-25  mag=     1.0000
  in kB      -8.82597    -8.98074    -8.70723    -0.83441     0.12265     0.18310
  largest force 7.9 meV/Å
point 5
DAV:  14    -0.328821399269E+03   -0.13447E-06   -0.51274E-07  5870   0.152E-02
   1 F= -.32882140E+03 E0= -.32882140E+03  d E =-.295758E-25  mag=     1.0000
  in kB      -8.51933    -8.82125    -8.59645    -1.00404     0.20620     0.24172
  largest force 11.2 meV/Å
point 6
DAV:  14    -0.328821484436E+03   -0.18013E-06   -0.63244E-07  5730   0.145E-02
   1 F= -.32882148E+03 E0= -.32882148E+03  d E =-.551418E-25  mag=     1.0000
  in kB      -8.67058    -8.69533    -8.43140    -0.97606     0.19141     0.38937
  largest force 7.9 meV/Å
point 7
DAV:  14    -0.328821474067E+03    0.16901E-06   -0.62180E-07  5600   0.155E-02
   1 F= -.32882147E+03 E0= -.32882147E+03  d E =-.492724E-25  mag=     1.0000
  in kB      -8.83217    -8.62911    -8.56367    -0.84934     0.03484     0.26824
  largest force 11.2 meV/Å
point 8
DAV:  14    -0.328821511102E+03   -0.71006E-07   -0.64705E-07  5640   0.139E-02
   1 F= -.32882151E+03 E0= -.32882151E+03  d E =-.433248E-25  mag=     1.0000
  in kB      -8.72435    -8.71201    -8.58961    -0.94618     0.16608     0.33176
  largest force 8.3 meV/Å
point 9
DAV:  14    -0.328821501110E+03   -0.25342E-07   -0.63612E-07  5720   0.151E-02
   1 F= -.32882150E+03 E0= -.32882150E+03  d E =-.423065E-25  mag=     1.0000
  in kB      -8.66536    -8.75373    -8.71117    -0.93606     0.15839     0.13935
  largest force 10.2 meV/Å
point 10
DAV:  14    -0.328821500305E+03   -0.50612E-07   -0.56367E-07  5640   0.156E-02
   1 F= -.32882150E+03 E0= -.32882150E+03  d E =-.558909E-25  mag=     1.0000
  in kB      -8.71125    -8.57608    -8.48930    -0.94039     0.11670     0.25231
  largest force 8.2 meV/Å
point 11
DAV:  14    -0.328821518097E+03   -0.11399E-06   -0.50163E-07  5610   0.135E-02
   1 F= -.32882152E+03 E0= -.32882152E+03  d E =-.487334E-25  mag=     1.0000
  in kB      -8.64190    -8.68147    -8.48633    -0.94433     0.12117     0.27843
  largest force 4.8 meV/Å
point 12
DAV:  14    -0.328821513458E+03    0.13414E-06   -0.35744E-07  5600   0.106E-02
   1 F= -.32882151E+03 E0= -.32882151E+03  d E =-.493608E-25  mag=     1.0000
  in kB      -8.71631    -8.64899    -8.72122    -0.92962     0.17661     0.16266
  largest force 5.2 meV/Å
point 13
DAV:  14    -0.328821513182E+03    0.88476E-08   -0.71005E-08  5495   0.498E-03
   1 F= -.32882151E+03 E0= -.32882151E+03  d E =-.493926E-25  mag=     1.0000
  in kB      -8.70516    -8.63148    -8.70522    -0.93001     0.17440     0.16451
  largest force 4.0 meV/Å
```

For ε₆ = −0.75%, the points were:

```
the start, in the cell that it came from
   1 F= -.32882223E+03 E0= -.32882223E+03  d E =-.342834E-29  mag=     1.0000
point 1
DAV:  14    -0.328816837040E+03   -0.11769E-05   -0.75511E-06  9050   0.294E-02
   1 F= -.32881684E+03 E0= -.32881684E+03  d E =-.575080E-30  mag=     1.0000
  in kB      -9.46492    -5.75619    -9.81441     5.23932    -0.51488     1.54947
  largest force 217.9 meV/Å
point 2
DAV:   8    -0.328820970084E+03    0.15215E-05   -0.11029E-05 13020   0.750E-02
   1 F= -.32882097E+03 E0= -.32882097E+03  d E =-.113174E-26  mag=     1.0000
  in kB      -8.86469    -9.10805    -8.70780     0.84303     0.12078    -0.06239
  largest force 12.2 meV/Å
point 3
DAV:   8    -0.328821014206E+03    0.46232E-06   -0.39420E-06  8790   0.303E-02
   1 F= -.32882101E+03 E0= -.32882101E+03  d E =-.264560E-26  mag=     1.0000
  in kB      -8.71470    -9.30407    -8.55000     1.03170     0.20243     0.21249
  largest force 9.4 meV/Å
point 4
DAV:   8    -0.328821052886E+03    0.61645E-06   -0.18230E-06  8430   0.252E-02
   1 F= -.32882105E+03 E0= -.32882105E+03  d E =-.559110E-26  mag=     1.0000
  in kB      -8.72803    -9.31336    -8.59361     1.11032     0.13470     0.09394
  largest force 4.9 meV/Å
point 5
DAV:  14    -0.328821026677E+03   -0.18094E-06   -0.17339E-06  5810   0.211E-02
   1 F= -.32882103E+03 E0= -.32882103E+03  d E =-.920244E-26  mag=     1.0000
  in kB      -8.72745    -9.17911    -8.52339     1.01882     0.13306     0.06428
  largest force 7.0 meV/Å
point 6
DAV:  14    -0.328821053310E+03   -0.70264E-07   -0.63384E-07  5610   0.200E-02
   1 F= -.32882105E+03 E0= -.32882105E+03  d E =-.182266E-25  mag=     1.0000
  in kB      -8.78085    -9.31299    -8.51515     1.03807     0.17984     0.12106
  largest force 6.0 meV/Å
point 7
DAV:  14    -0.328821037048E+03   -0.14780E-06   -0.13403E-06  5880   0.214E-02
   1 F= -.32882104E+03 E0= -.32882104E+03  d E =-.141887E-25  mag=     1.0000
  in kB      -8.67469    -9.30925    -8.57564     1.06632     0.13204     0.05639
  largest force 6.1 meV/Å
point 8
DAV:  14    -0.328821051143E+03    0.16157E-06   -0.50432E-07  5600   0.148E-02
   1 F= -.32882105E+03 E0= -.32882105E+03  d E =-.227544E-25  mag=     1.0000
  in kB      -8.69580    -9.24772    -8.46911     1.03690     0.18228     0.07527
  largest force 6.0 meV/Å
point 9
DAV:  14    -0.328821042677E+03    0.16665E-06   -0.54267E-07  5600   0.147E-02
   1 F= -.32882104E+03 E0= -.32882104E+03  d E =-.209350E-25  mag=     1.0000
  in kB      -8.79491    -9.23826    -8.57602     1.04249     0.15967     0.05075
  largest force 7.2 meV/Å
point 10
DAV:  14    -0.328821057539E+03   -0.14904E-06   -0.42270E-07  5610   0.131E-02
   1 F= -.32882106E+03 E0= -.32882106E+03  d E =-.202985E-25  mag=     1.0000
  in kB      -8.69054    -9.33041    -8.47167     1.04479     0.16135     0.11618
  largest force 5.9 meV/Å
point 11
DAV:  14    -0.328821057168E+03    0.97469E-07   -0.13130E-07  5600   0.800E-03
   1 F= -.32882106E+03 E0= -.32882106E+03  d E =-.204263E-25  mag=     1.0000
  in kB      -8.69391    -9.33056    -8.46650     1.04589     0.16649     0.10946
  largest force 2.2 meV/Å
```

Less the offset, the relaxed stress is 0.052 0.044 0.052 -0.017 -0.016 0.093 GPa, and the opposite strain's 0.051 0.114 0.028 -0.017 -0.011 -0.105. Half their difference is 0.001 -0.035 0.012 0.000 -0.003 0.099 GPa. Doubled, that is 0.001 -0.070 0.024 -0.001 -0.006 0.198 GPa, against the whole strain's -0.002 -0.059 0.008 0.004 -0.012 0.200. The difference has a part of 0.0025 GPa that is common to the three normal stresses, and at most 0.0134 GPa besides. The first is read as noise in the pressure, which any strain would have, and over a normal strain of 1% it is 0.25 GPa in a constant. The second holds noise as well as any curvature, and over the whole strain's smallest component, 1.5%, it is 0.90 GPa.

### The tensor

A least-squares fit of a tensor with the crystal's symmetry to all these stresses has 15 to spare. It leaves at most 0.41 GPa unexplained in a constant, and a standard deviation of 0.27 GPa. With the atoms relaxed it is, in GPa:

```
    57.6     -1.8     46.9      3.8     11.2     -0.2
    -1.8     90.9      4.6      6.0      0.9     -3.9
    46.9      4.6     97.9      4.3     17.0      0.5
     3.8      6.0      4.3     13.4     -1.9      0.4
    11.2      0.9     17.0     -1.9     42.9     -1.0
    -0.2     -3.9      0.5      0.4     -1.0     13.3
```

With the atoms clamped it is:

```
   229.1     88.3    126.2     16.2    -40.4    -11.8
    88.3    301.2     37.3     10.8    -10.1     42.1
   126.2     37.3    228.2     -9.2     35.1    -19.4
    16.2     10.8     -9.2     28.4    -19.6     -9.0
   -40.4    -10.1     35.1    -19.6    114.3     17.6
   -11.8     42.1    -19.4     -9.0     17.6     69.2
```

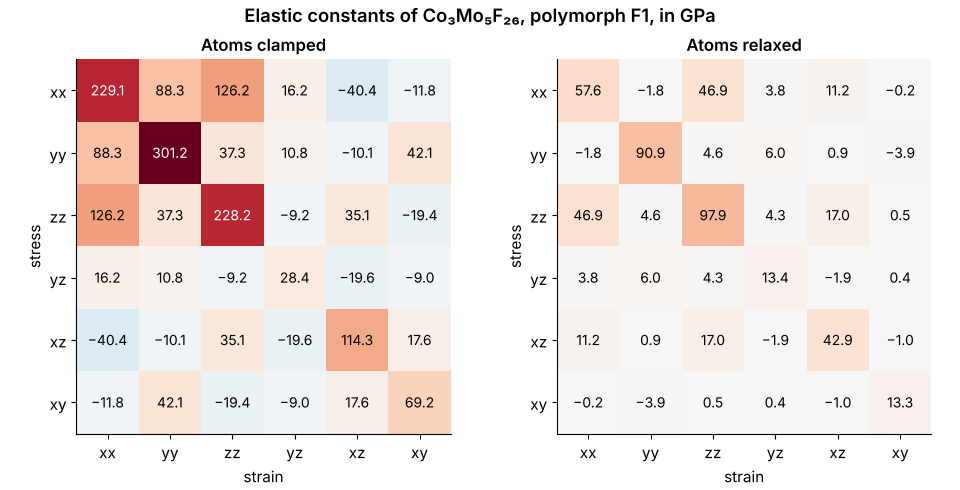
The elastic constants of polymorph F1 in GPa, with the atoms carried along by the strain (left) and after they relax (right). The atoms' own relaxation lowers the six diagonal constants by 53 to 81%.

The error bar of a constant is taken as the root of the summed squares of the fit's scatter, the change with the mesh and the change with the size of the strain, which is √(0.27² + 0.32² + 0.90²) = 0.99 GPa. A constant with an index of 1, 2 or 3 also has the noise in the pressure, which makes √(0.99² + 0.25²) = 1.02 GPa. It covers those alone, as far as the runs here test them. It leaves out the cutoff, the Fourier grids, the limit on forces, the stress left in the unstrained cell, the functional's error and the effect of temperature.

A crystal is mechanically stable if every strain costs energy, which needs all six eigenvalues to be positive in Kelvin's form, where each shear's row and column is multiplied by √2. They are 22.9, 26.7, 27.4, 72.4, 92.4 and 143.8 GPa. It is mechanically stable, since the tensor's least eigenvalue is 22.9 GPa, for a strain in the proportions ε₁ = −0.4, ε₂ = −0.15, ε₃ = 0.19, ε₄ = 1, ε₅ = 0.09, ε₆ = −0.56. This tests uniform strains only. The atoms relax within each strained cell's own size and symmetry, so an unstable vibration need not show.

Fresh starts in a first set of strained cells, which isn't listed, settled in more than one electronic state. The unstrained cell's is what its own start gave, and need not be the lowest.

One strained cell's run missed the unstrained cell's energy by 4.1 meV when it started in that cell, but is used, since its final energy is within 0.02 meV per atom of the work done on it.

### A polycrystal's moduli

The compliance is the tensor's inverse. In 1/TPa it is:

```
   29.21     1.69   -13.43    -5.19    -2.52     1.38
    1.69    11.62    -1.06    -5.51    -0.43     3.64
  -13.43    -1.06    17.39    -1.68    -3.48    -1.35
   -5.19    -5.51    -1.68    79.78     5.59    -3.62
   -2.52    -0.43    -3.48     5.59    25.64     1.66
    1.38     3.64    -1.35    -3.62     1.66    76.52
```

Voigt's bound gives every grain the same strain. With A = C₁₁ + C₂₂ + C₃₃ = 246.4, B = C₁₂ + C₁₃ + C₂₃ = 49.7 and D = C₄₄ + C₅₅ + C₆₆ = 69.7 GPa, the bulk modulus is (A + 2B)/9 = 38.4 GPa and the shear modulus (A − B + 3D)/15 = 27.0 GPa. Reuss's bound gives every grain the same stress. The same sums of the compliance are A′ = 58.21, B′ = -12.80 and D′ = 181.95 per TPa, so the bulk modulus is 1/(A′ + 2B′) = 30.7 GPa and the shear modulus 15/(4A′ − 4B′ + 3D′) = 18.1 GPa.

Hill's means of the two bounds are K = 34.5 GPa and G = 22.6 GPa. Young's modulus is then 9KG/(3K + G) = 55.6 GPa, and Poisson's ratio (3K − 2G)/(6K + 2G) = 0.232. The universal index of anisotropy comes from the ratios of the bounds, as 5 × 27.039/18.075 + 38.425/30.654 − 6 = 2.73, where an isotropic solid has 0. The bounds are so far apart that the means are only a rough guide.

Pugh's ratio K/G is 1.53. The larger it is, the more easily the crystal shears for its resistance to compression.

### How it depends on direction

Written with four indices, C_ijkl is the entry of Voigt's matrix, and S_ijkl is that of the compliance above, halved for each of its two pairs of indices that is a shear. Along a unit vector n, Young's modulus is 1/(S_ijkl n_i n_j n_k n_l), and the linear compressibility, by which a pressure shortens that direction, is S_ijkk n_i n_j. The shear modulus and Poisson's ratio also depend on a second direction at right angles, so the table has their ranges. The squares of the three sound speeds are the eigenvalues of C_ijkl n_j n_l over the density. The directions are those of the conventional cell.

| direction | Young's modulus (GPa) | linear compressibility (1/TPa) | shear modulus (GPa) | Poisson's ratio | sound speeds (km/s) |
| --- | --- | --- | --- | --- | --- |
| [1 0 0] | 34.2 | 17.50 | 13.1 to 39.0 | -0.07 to 0.47 | 1.74, 2.91, 3.82 |
| [0 1 0] | 86.4 | 12.26 | 12.2 to 13.5 | -0.16 to 0.10 | 1.69, 1.78, 4.59 |
| [0 0 1] | 45.9 | 7.26 | 14.2 to 35.6 | 0.16 to 0.50 | 1.90, 2.93, 4.56 |
| [1 1 0] | 36.3 | 15.52 | 14.5 to 23.4 | 0.14 to 0.29 | 2.00, 2.53, 3.88 |
| [1 −1 0] | 43.1 | 12.27 | 17.3 to 23.3 | 0.14 to 0.33 | 2.25, 2.58, 4.04 |
| [1 0 1] | 66.3 | 5.80 | 14.9 to 20.8 | 0.21 to 0.41 | 1.94, 2.36, 5.27 |
| [1 0 −1] | 50.4 | 11.41 | 13.2 to 20.3 | 0.14 to 0.29 | 1.82, 2.58, 4.17 |
| [0 1 1] | 49.4 | 0.43 | 17.0 to 31.5 | 0.32 to 0.66 | 2.30, 2.93, 4.61 |
| [0 1 −1] | 32.8 | 13.51 | 21.0 to 31.4 | 0.13 to 0.43 | 2.49, 3.09, 3.67 |
| [1 1 1] | 63.1 | 0.38 | 16.1 to 23.0 | 0.38 to 0.59 | 2.14, 2.52, 5.24 |
| [1 1 −1] | 31.8 | 15.91 | 16.1 to 36.3 | 0.07 to 0.42 | 2.34, 2.96, 3.38 |
| [1 −1 1] | 38.5 | 11.73 | 16.7 to 38.0 | 0.03 to 0.51 | 2.10, 3.08, 4.29 |
| [1 −1 −1] | 59.4 | 4.99 | 16.2 to 17.6 | 0.20 to 0.50 | 2.27, 2.48, 4.30 |

Over all directions, given as Cartesian unit vectors, Young's modulus runs from 28.9 GPa along (0.80, 0.59, -0.13) to 131.8 GPa along (0.62, 0.00, 0.79), and the linear compressibility runs from -0.43 per TPa along (0.12, 0.42, 0.90) to 19.80 per TPa along (0.82, 0.47, -0.33). The shear modulus runs from 11.9 to 52.7 GPa, and Poisson's ratio from -0.17 to 0.80. For some directions of pull it widens sideways, with a negative Poisson's ratio.

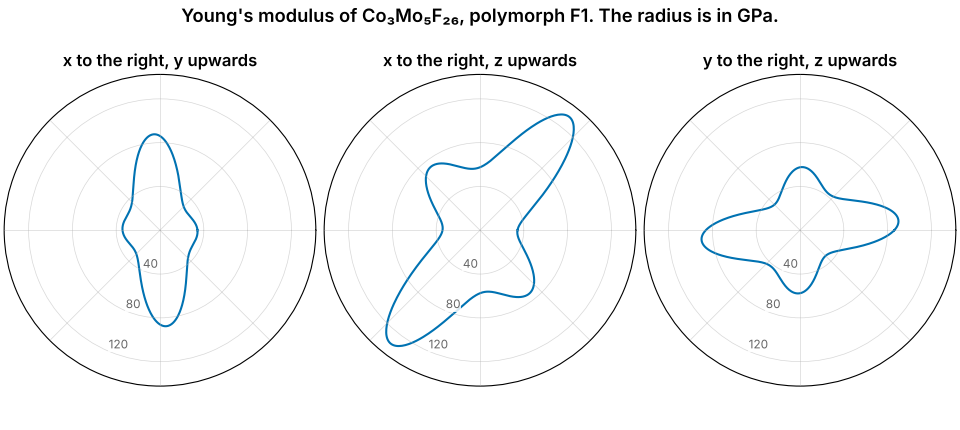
Young's modulus of polymorph F1 along each direction in the three Cartesian planes. An isotropic solid would give three equal circles. Over all directions, in these planes or not, it runs from 28.9 to 131.8 GPa.

### Sound and the Debye temperature

With the standard atomic masses, the cell's 1150.51 u in 438.93 Å³ make a density ρ of 4.353 g/cm³. In a polycrystal the longitudinal speed is √((K + 4G/3)/ρ) = 3.853 km/s and the transverse √(G/ρ) = 2.277 km/s. With these as v_l and v_t, Debye's mean speed is v = [(2/v_t³ + 1/v_l³)/3]^(−1/3) = 2.522 km/s. Averaging the single crystal's own 1/v³ over directions gives 2.390 km/s instead. With 34 atoms in the cell, Debye's wave number is k_D = (6π² N/V)^(1/3) = 1.6615 per Å, and the Debye temperature is ħ k_D v/k_B = 320 K. It governs the lattice's heat capacity at low temperatures, and ignores the optical branches.

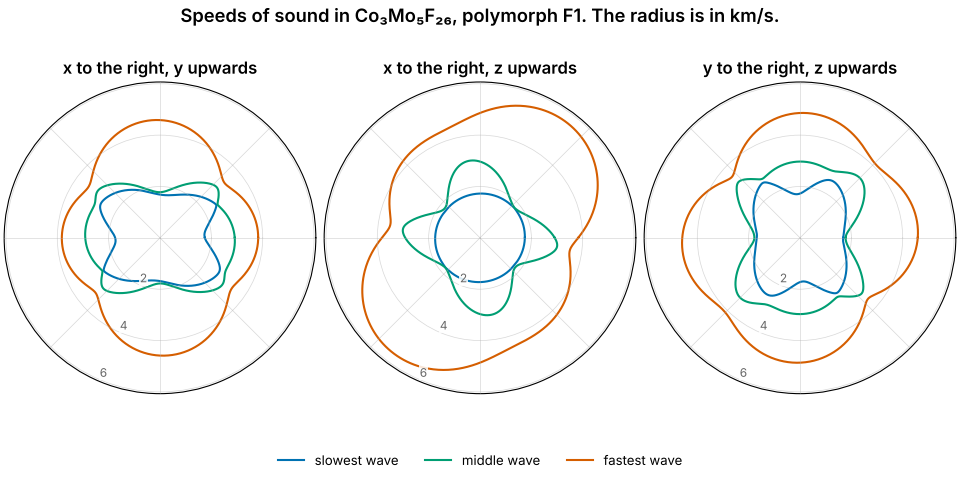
The phase speeds of the three sound waves of polymorph F1 along each direction in the three Cartesian planes. In these planes the slowest falls to 1.67 km/s, and the fastest reaches 5.62 km/s.

For error bars, the working above was repeated on 1,000 tensors. In each, every independent constant was shifted by a Gaussian draw with a standard deviation of 0.99 GPa. The noise in the pressure, 0.25 GPa, was drawn once for all the constants whose indices are both at most 3, and separately for each that has one such index. Half the range that holds the middle 68% of the results gives K = 34.5 ± 0.6 GPa, G = 22.6 ± 0.5 GPa, a Young's modulus of 55.6 ± 1.1 GPa, a Poisson's ratio of 0.232 ± 0.006, a longitudinal speed of 3.85 ± 0.03 km/s, a transverse speed of 2.28 ± 0.03 km/s and a Debye temperature of 320 ± 3 K. These leave out the uncertainty of Hill's mean itself, which the bounds put within ±3.9 GPa for K and ±4.5 GPa for G.

### Films

A film that is held to a substrate has an equal strain e in its plane and no stress on its faces. Its energy per volume is M e², where M is the plane's biaxial modulus, and its strain along the normal is proportional to e. The tensor gives these for the low-index planes:

| plane | biaxial modulus (GPa) | normal strain over e | energy at a misfit of 2% (meV/atom) |
| --- | --- | --- | --- |
| (1 0 0) | 79.7 | -0.72 | 2.6 |
| (0 1 0) | 77.1 | -0.36 | 2.5 |
| (0 0 1) | 56.0 | -0.48 | 1.8 |
| (1 1 0) | 60.5 | -0.99 | 2.0 |
| (1 0 1) | 82.6 | -0.40 | 2.7 |
| (1 0 −1) | 94.9 | -0.65 | 3.1 |
| (1 −1 0) | 66.2 | -1.09 | 2.1 |
| (0 1 1) | 40.0 | -0.82 | 1.3 |
| (0 1 −1) | 95.1 | -0.58 | 3.1 |
| (1 1 1) | 57.6 | -0.69 | 1.9 |
| (1 1 −1) | 71.0 | -1.12 | 2.3 |
| (1 −1 1) | 65.1 | -0.96 | 2.1 |
| (1 −1 −1) | 83.9 | -0.82 | 2.7 |

### How far to trust it

These are the constants of a perfect crystal at 0 K without vibrations. Warming usually softens a crystal, and pores soften a polycrystal much more. No error bar here covers the functional's own error.

## Compression and biaxial strain of Co3Mo5F26, polymorph F1

The elastic constants hold for small strains. These calculations go further, to see how the crystal stiffens under pressure, which of its bonds give way, and what it would cost to hold it to a substrate. They also follow its gap.

The values are for this polymorph's structure F1-1.

### The set-up

The settings and the unstrained structure are those of the elastic constants: VASP with plane waves up to 600 eV and r²SCAN+rVV10 with a Hubbard U of 2.5 eV on Co's d shell (fitted to HSE06's moment) and 1.3 eV on Mo's d shell (fitted to half of HSE06's gap), in a cell of 34 atoms with a 4×3×2 k-mesh. To keep one filling of the open shells, each distorted cell's run starts in the cell that it came from, where it must give that cell's energy to 0.1 meV per atom, if need be by restarting from that cell's on-site density matrices. It then carries those orbitals over. There is no spin–orbit coupling. The spins are in the lowest collinear order that fits this cell. A larger cell may hold a lower one. Normal stresses first have the finite basis's offset taken off, which the strained cells put at 0.819 GPa, with tension positive, times the unstrained volume over the cell's own. The unstrained cell keeps a stress of 0.046 0.077 0.023 -0.017 -0.026 -0.002 GPa, with tension positive and in the order xx, yy, zz, yz, xz, xy. All pressures, stresses and energies here are counted from the unstrained cell's. A gap is the least over the k-mesh and the two k-points at which an earlier k-mesh had its band edges, so an edge that moved elsewhere, or to another k-point that was equivalent before the strain, would be missed. That earlier run had no U, so the true gap may be smaller even at rest. The k-points are in the calculated cell's reciprocal vectors. A relaxation starts from a guess in the open learned potential PET-OMat, as far as that stays near the start, and DFT takes it to forces under 10 meV/Å, or 20 after eight points. One that doesn't get there may end by repeating its best geometry. For each point the listings have VASP's last cycle, its energy in eV and its stress, and then the largest force. The stress is in kbar, in the order xx, yy, zz, xy, yz, zx, and is positive in compression, so a tenth of the mean of the first three is a pressure in GPa. The unstrained cell's last point was:

```
DAV:  14    -0.328822242398E+03    0.30169E-06   -0.20157E-07  5450   0.101E-02
   1 F= -.32882224E+03 E0= -.32882224E+03  d E =-.341668E-25  mag=     1.0000
  in kB      -8.64863    -8.95888    -8.41891     0.02056     0.17157     0.25974
```

The levels, in eV, are:

```
on the mesh  k = 0.0000 0.0000 0.5000  spin 1  highest filled 2.4318  lowest empty 3.8803
on the mesh  k = 0.5000 0.0000 0.5000  spin 2  highest filled 2.2388  lowest empty 3.1111
at an edge   k = 0.0000 0.0000 0.0000  spin 1  highest filled 2.4285  lowest empty 3.8776
at an edge   k = 0.4000 0.0000 0.5000  spin 1  highest filled 2.4113  lowest empty 3.8295
at an edge   k = 0.0000 0.0000 0.0000  spin 2  highest filled 2.1932  lowest empty 3.1512
at an edge   k = 0.4000 0.0000 0.5000  spin 2  highest filled 2.2339  lowest empty 3.1154
```

The gap is 3.1111 − 2.4318 = 0.6793 eV.

### Under pressure

At each pressure the cell and the atoms relax to the least enthalpy, E + PV. The cell keeps its atoms and whatever symmetry it has, so a transition that needs a larger or less symmetric one would not show. Space groups are those found within 0.01 Å.

At a target of 1.50 GPa the points were:

```
the start, in the cell that it came from
   1 F= -.32882220E+03 E0= -.32882220E+03  d E =-.224304E-31  mag=     1.0000
point 1
DAV:  45    -0.328730021654E+03   -0.12253E-07   -0.74311E-07  5640   0.197E-02
   1 F= -.32873002E+03 E0= -.32873002E+03  d E =-.730253E-27  mag=     1.0000
  in kB       1.43016     1.54123     4.42929     0.16307    -1.64632     2.13580
  largest force 165.8 meV/Å
point 2
DAV:  38    -0.328744588463E+03   -0.86393E-06   -0.78940E-06  8155   0.805E-02
   1 F= -.32874459E+03 E0= -.32874459E+03  d E =-.905635E-38  mag=     1.0000
  in kB       5.69356     5.89141     2.16427    -0.12081     1.08889    -2.03081
  largest force 180.8 meV/Å
point 3
DAV:  22    -0.328743632747E+03   -0.12397E-05   -0.56257E-06  7210   0.318E-02
   1 F= -.32874363E+03 E0= -.32874363E+03  d E =-.461093E-27  mag=     1.0000
  in kB       4.05254     3.85060     6.40739    -0.30841    -0.77133     0.06990
  largest force 111.5 meV/Å
point 4
DAV:  21    -0.328750437023E+03   -0.16047E-05   -0.55364E-06  8550   0.226E-02
   1 F= -.32875044E+03 E0= -.32875044E+03  d E =-.114896E-29  mag=     1.0000
  in kB       6.46295     6.62888     7.04462     0.04092     0.12881     0.94260
  largest force 83.5 meV/Å
point 5
DAV:  15    -0.328751800558E+03   -0.14123E-05   -0.23046E-06  6720   0.289E-02
   1 F= -.32875180E+03 E0= -.32875180E+03  d E =-.393847E-35  mag=     1.0000
  in kB       6.84787     6.45430     6.22617     0.23830     0.51718     0.16885
  largest force 45.5 meV/Å
point 6
DAV:  14    -0.328752106621E+03   -0.65800E-06   -0.25327E-06  6740   0.246E-02
   1 F= -.32875211E+03 E0= -.32875211E+03  d E =-.444862E-31  mag=     1.0000
  in kB       5.53652     5.23762     5.98486     0.00102     0.01762     0.10689
  largest force 19.4 meV/Å
point 7
DAV:  11    -0.328752720455E+03   -0.29820E-06   -0.17292E-06  6630   0.275E-02
   1 F= -.32875272E+03 E0= -.32875272E+03  d E =-.372971E-31  mag=     1.0000
  in kB       5.96271     5.70691     6.11589     0.02009     0.14647     0.32442
  largest force 9.2 meV/Å
```

The last point's cell, positions and forces are:

```
  volume of cell :      421.64
      direct lattice vectors                 reciprocal lattice vectors
     4.872848044  0.015440734  0.014430240     0.205170006  0.005692068  0.010384160
    -0.203614362  7.373356520 -0.018690668    -0.000542106  0.135704426  0.037852784
    -0.503317170 -3.276930184 11.740776523    -0.000253031  0.000209038  0.085220739

 POSITION                                       TOTAL-FORCE (eV/Angst)
 -----------------------------------------------------------------------------------
      1.14125      2.02478     10.37196        -0.006881      0.002988      0.002475
      0.62335     -0.66834      9.51937         0.002378      0.000720     -0.001834
      0.55791      1.04536      2.16839         0.007043      0.000966     -0.004169
      1.08503      5.62758      1.28360         0.002316      0.000775     -0.002408
      3.08089     -1.51571     10.45292        -0.002316     -0.000775      0.002408
      3.60800      3.06651      9.56813        -0.007043     -0.000966      0.004169
      1.27633      3.56684      3.15666         0.002239      0.000279      0.000077
      3.71459      2.42080      4.07881         0.000944      0.002634     -0.002739
      2.83583      5.04553      4.89116        -0.001402     -0.001036     -0.000686
      3.75850     -1.92516      7.69398        -0.000590      0.001247     -0.002817
      0.35052      3.85283      5.92461        -0.000058     -0.002186      0.000640
      3.54256      4.78021      2.21715        -0.002378     -0.000720      0.001834
      0.45133      1.69106      7.65771        -0.000944     -0.002634      0.002739
      0.56956     -2.92375     11.30405        -0.007574     -0.005029      0.001464
      3.81540      0.25904      5.81190         0.000058      0.002186     -0.000640
      3.59635      7.03562      0.43246         0.007574      0.005029     -0.001464
      1.31883      4.26793      8.58793         0.000678      0.001989     -0.003197
      0.87237      3.02950      0.40333        -0.000147      0.001650      0.000758
      2.88959      0.54503      8.57986        -0.002239     -0.000279     -0.000077
      1.24905      1.39558      4.98259        -0.001668      0.001565     -0.001118
      0.40741      6.03703      4.04254         0.000590     -0.001247      0.002817
      1.33009     -0.93366      6.84536         0.001402      0.001036      0.000686
      3.29355      1.08237     11.33319         0.000147     -0.001650     -0.000758
      2.84709     -0.15607      3.14858        -0.000678     -0.001989      0.003197
      3.02467      2.08709      1.36456         0.006881     -0.002988     -0.002475
      2.91687      2.71629      6.75393         0.001668     -0.001565      0.001118
      2.05206      2.38570      8.55287        -0.003781     -0.000927      0.000677
     -0.25166     -1.63847      5.87039         0.000000     -0.000000      0.000000
      2.11386      1.72616      3.18365         0.003781      0.000927     -0.000677
      2.15926     -1.25888      8.62660        -0.002128      0.000793      0.003276
     -0.35347      2.04821      5.86104         0.000000     -0.000000      0.000000
      2.00665      5.37074      3.10991         0.002128     -0.000793     -0.003276
      4.61136      1.59288      0.45566        -0.002030     -0.001779     -0.001406
     -0.44544      2.51899     11.28086         0.002030      0.001779      0.001406
 -----------------------------------------------------------------------------------
    total drift:                                0.000000     -0.000000      0.000000
```

The levels, in eV, are:

```
on the mesh  k = 0.0000 0.0000 0.5000  spin 1  highest filled 2.8216  lowest empty 4.2656
on the mesh  k = 0.5000 0.0000 0.5000  spin 2  highest filled 2.6308  lowest empty 3.4736
at an edge   k = 0.0000 0.0000 0.0000  spin 1  highest filled 2.8171  lowest empty 4.2636
at an edge   k = 0.4000 0.0000 0.5000  spin 1  highest filled 2.7822  lowest empty 4.1966
at an edge   k = 0.0000 0.0000 0.0000  spin 2  highest filled 2.5852  lowest empty 3.5213
at an edge   k = 0.4000 0.0000 0.5000  spin 2  highest filled 2.6262  lowest empty 3.4787
```

The gap is 3.4736 − 2.8216 = 0.6520 eV.

At a target of 5.00 GPa the points were:

```
the start, in the cell that it came from
   1 F= -.32882223E+03 E0= -.32882223E+03  d E =-.382832E-35  mag=     1.0000
point 1
DAV:  44    -0.328082587533E+03   -0.12195E-05   -0.20271E-06  6740   0.305E-02
   1 F= -.32808259E+03 E0= -.32808259E+03  d E =-.128179E-25  mag=     1.0000
  in kB      27.01520    27.44568    22.59196    -5.24385    -3.96581     0.78092
  largest force 635.1 meV/Å
point 2
DAV:  30    -0.328092442914E+03   -0.14125E-05   -0.42288E-06  7430   0.269E-02
   1 F= -.32809244E+03 E0= -.32809244E+03  d E =-.442576E-13  mag=     1.0000
  in kB      38.70287    40.74316    38.66735    -0.92724    -0.31744     0.32289
  largest force 245.3 meV/Å
point 3
DAV:  29    -0.328069317486E+03   -0.90485E-06   -0.83000E-06  8610   0.533E-02
   1 F= -.32806932E+03 E0= -.32806932E+03  d E =-.287971E-11  mag=     1.0000
  in kB      41.84741    42.14906    41.16400    -0.31736     0.09167    -0.12244
  largest force 75.7 meV/Å
point 4
DAV:  22    -0.328075046338E+03   -0.15707E-05   -0.11844E-05  8640   0.788E-02
   1 F= -.32807505E+03 E0= -.32807505E+03  d E =-.116997E-25  mag=     1.0000
  in kB      40.75685    40.20325    39.30372    -0.38044     0.49316    -0.22741
  largest force 78.7 meV/Å
point 5
DAV:  29    -0.328088115418E+03   -0.15093E-05   -0.60227E-06  8080   0.329E-02
   1 F= -.32808812E+03 E0= -.32808812E+03  d E =-.567902E-27  mag=     1.0000
  in kB      40.72680    37.38643    40.77550    -1.00843     0.83645     0.23132
  largest force 134.2 meV/Å
point 6
DAV:  15    -0.328095525518E+03   -0.10561E-05   -0.41372E-06  9090   0.246E-02
   1 F= -.32809553E+03 E0= -.32809553E+03  d E =-.572280E-26  mag=     1.0000
  in kB      40.60660    39.09276    39.70855    -0.30127     0.92904    -0.20755
  largest force 60.2 meV/Å
point 7
DAV:  27    -0.328095069338E+03   -0.13238E-05   -0.36661E-06  7510   0.163E-02
   1 F= -.32809507E+03 E0= -.32809507E+03  d E =-.382196E-11  mag=     1.0000
  in kB      40.32598    40.00106    40.58426     0.13296     0.10026     0.27716
  largest force 19.1 meV/Å
point 8
DAV:  15    -0.328097266431E+03    0.67174E-06   -0.12631E-06  6030   0.203E-02
   1 F= -.32809727E+03 E0= -.32809727E+03  d E =-.333789E-11  mag=     1.0000
  in kB      40.32020    40.19334    40.55016    -0.03520     0.15516     0.31240
  largest force 8.7 meV/Å
```

The last point's cell, positions and forces are:

```
  volume of cell :      387.15
      direct lattice vectors                 reciprocal lattice vectors
     4.652190736  0.048631056  0.153589773     0.214760666  0.004287734  0.004452788
    -0.148424876  7.300892216  0.128356155    -0.002619573  0.136279950  0.036195861
    -0.174847991 -3.014013013 11.335315957    -0.002880273 -0.001601272  0.087749661

 POSITION                                       TOTAL-FORCE (eV/Angst)
 -----------------------------------------------------------------------------------
      0.97373      1.90790     10.03838        -0.003702      0.003138      0.003470
      0.51976     -0.70462      9.56975         0.002414      0.001071     -0.002056
      0.91748      0.99848      1.83474        -0.001938      0.000959     -0.003312
      1.41594      5.69169      1.25506        -0.000203      0.000977     -0.002962
      2.91298     -1.35618     10.36221         0.000203     -0.000977      0.002962
      3.41143      3.33703      9.78253         0.001938     -0.000959      0.003312
      1.44914      3.71429      3.09647        -0.000710     -0.000815      0.002352
      3.80011      2.54086      4.11251         0.000488      0.000846     -0.002104
      2.92481      5.08808      4.89718        -0.001409     -0.000415     -0.000137
      3.71414     -1.78336      7.62489         0.001507     -0.000715     -0.001038
      0.55932      3.94339      5.79075         0.004162      0.002061      0.000534
      3.80916      5.04013      2.04751        -0.002414     -0.001071      0.002056
      0.52881      1.79465      7.50475        -0.000488     -0.000846      0.002104
      0.73575      4.37491     10.85023        -0.000621     -0.002581     -0.002401
      3.76960      0.39212      5.82651        -0.004162     -0.002061     -0.000534
      3.59317     -0.03940      0.76703         0.000621      0.002581      0.002401
      1.30429      4.36268      8.39164        -0.000621     -0.000869     -0.000977
      1.02213      3.16602      0.55853        -0.000226     -0.000578      0.000772
      2.87978      0.62122      8.52079         0.000710      0.000815     -0.002352
      1.42855      1.38357      4.82338         0.005599     -0.003760     -0.001733
      0.61478      6.11887      3.99237        -0.001507      0.000715      0.001038
      1.40410     -0.75257      6.72009         0.001409      0.000415      0.000137
      3.30679      1.16949     11.05874         0.000226      0.000578     -0.000772
      3.02462     -0.02717      3.22562         0.000621      0.000869      0.000977
      3.35519      2.42761      1.57888         0.003702     -0.003138     -0.003470
      2.90037      2.95194      6.79388        -0.005599      0.003760      0.001733
      2.12003      2.49733      8.54786        -0.000267      0.001829     -0.008167
     -0.08742     -1.50701      5.66766        -0.000000     -0.000000      0.000000
      2.20889      1.83818      3.06940         0.000267     -0.001829      0.008167
      2.12358     -1.14844      8.52128        -0.001561      0.001472      0.001485
     -0.16164      2.14344      5.73184        -0.000000     -0.000000      0.000000
      2.20533      5.48395      3.09599         0.001561     -0.001472     -0.001485
      0.00507      1.63533      0.17688        -0.006900      0.002954      0.004396
      4.32385      2.70018     11.44038         0.006900     -0.002954     -0.004396
 -----------------------------------------------------------------------------------
    total drift:                                0.000000     -0.000000      0.000000
```

The levels, in eV, are:

```
on the mesh  k = 0.5000 0.0000 0.0000  spin 2  highest filled 3.7929  lowest empty 4.7784
on the mesh  k = 0.5000 0.3333 0.5000  spin 1  highest filled 3.2147  lowest empty 4.5082
at an edge   k = 0.0000 0.0000 0.0000  spin 1  highest filled 3.2144  lowest empty 4.6046
at an edge   k = 0.4000 0.0000 0.5000  spin 1  highest filled 3.2579  lowest empty 4.5420
at an edge   k = 0.0000 0.0000 0.0000  spin 2  highest filled 3.7391  lowest empty 4.7530
at an edge   k = 0.4000 0.0000 0.5000  spin 2  highest filled 3.7868  lowest empty 4.7784
```

The gap is 4.5082 − 3.7929 = 0.7153 eV.

At a target of 10.00 GPa the points were:

```
the start, in the cell that it came from
   1 F= -.32882224E+03 E0= -.32882224E+03  d E =-.572381E-26  mag=     1.0000
point 1
DAV:  43    -0.327237107422E+03    0.15254E-05   -0.87202E-06  8730   0.718E-02
   1 F= -.32723711E+03 E0= -.32723711E+03  d E =-.982539E-20  mag=     1.0000
  in kB      70.69316    72.38405    69.31534    -6.91414    -5.72751    -2.99436
  largest force 846.1 meV/Å
point 2
DAV:  28    -0.327127813926E+03   -0.11424E-05   -0.25450E-06  7040   0.310E-02
   1 F= -.32712781E+03 E0= -.32712781E+03  d E =-.190039E-16  mag=     1.0000
  in kB      86.67286    91.96507    88.21192     2.59668    -0.62571    -0.00000
  largest force 667.7 meV/Å
point 3
DAV:  35    -0.327042041198E+03    0.84265E-06   -0.11801E-05  8010   0.992E-02
   1 F= -.32704204E+03 E0= -.32704204E+03  d E =-.131722E-47  mag=     1.0000
  in kB      90.38784    93.15323    92.84976    -2.24452    -0.48478     0.86496
  largest force 219.1 meV/Å
point 4
DAV:  36    -0.327089109610E+03   -0.90419E-06   -0.35616E-06  6790   0.242E-02
   1 F= -.32708911E+03 E0= -.32708911E+03  d E =-.247946E-51  mag=     1.0000
  in kB      89.99188    89.68816    91.40682    -0.63636    -1.30222     1.17498
  largest force 104.8 meV/Å
point 5
DAV:  25    -0.327113187493E+03   -0.15062E-05   -0.43030E-06  6880   0.354E-02
   1 F= -.32711319E+03 E0= -.32711319E+03  d E =-.240768E-59  mag=     1.0000
  in kB      89.16587    88.38085    89.03007     0.83457    -0.54534     0.38109
  largest force 78.2 meV/Å
point 6
DAV:  18    -0.327104210665E+03   -0.12800E-05   -0.58711E-06  9870   0.278E-02
   1 F= -.32710421E+03 E0= -.32710421E+03  d E =-.569987E-50  mag=     1.0000
  in kB      89.45794    89.40913    90.43115     0.00036    -0.06085     0.51714
  largest force 27.3 meV/Å
point 7
DAV:  20    -0.327093981820E+03    0.10149E-06   -0.21328E-06  6370   0.175E-02
   1 F= -.32709398E+03 E0= -.32709398E+03  d E =-.100582E-50  mag=     1.0000
  in kB      89.80928    89.61288    89.99060    -0.09808    -0.00580     0.43647
  largest force 19.3 meV/Å
point 8
DAV:  18    -0.327096297237E+03    0.76442E-06   -0.15507E-06  6070   0.181E-02
   1 F= -.32709630E+03 E0= -.32709630E+03  d E =-.161554E-51  mag=     1.0000
  in kB      89.85870    89.35309    89.99388    -0.07658     0.12684     0.26267
  largest force 10.1 meV/Å
```

The last point's cell, positions and forces are:

```
  volume of cell :      365.26
      direct lattice vectors                 reciprocal lattice vectors
     4.531803913  0.104835457  0.157623967     0.220482110  0.001622376  0.004112511
    -0.054553392  7.144663038  0.106191866    -0.004509468  0.139381013  0.036948394
    -0.187476263 -2.982386297 11.227622085    -0.003052685 -0.001341055  0.088658858

 POSITION                                       TOTAL-FORCE (eV/Angst)
 -----------------------------------------------------------------------------------
      1.03096      1.75626      9.93366        -0.000237      0.002044     -0.000038
      0.42424     -0.68369      9.46540         0.001557      0.000983      0.001328
      0.88328      0.94820      1.82985        -0.000580     -0.000916      0.000743
      1.53282      5.57170      1.19501        -0.001665     -0.001335     -0.001806
      2.75696     -1.30459     10.29643         0.001665      0.001335      0.001806
      3.40650      3.31891      9.66159         0.000580      0.000916     -0.000743
      1.38495      3.64707      3.08747         0.001269      0.002915      0.000114
      3.72923      2.55736      4.00778        -0.000994      0.001261      0.002974
      2.90707      4.96381      4.86958         0.001136     -0.002310      0.001062
      3.61219     -1.79134      7.55572        -0.001753      0.000266     -0.000901
      0.67192      3.83999      5.71863         0.000805     -0.002825     -0.000082
      3.86553      4.95080      2.02604        -0.001557     -0.000983     -0.001328
      0.56054      1.70975      7.48366         0.000994     -0.001261     -0.002974
      0.82260      4.23690     10.69684        -0.003489     -0.002767     -0.001378
      3.61785      0.42712      5.77281        -0.000805      0.002825      0.000082
      3.46717      0.03021      0.79460         0.003489      0.002767      0.001378
      1.29058      4.28426      8.26025         0.000023      0.000211     -0.001076
      1.05499      3.10893      0.57006        -0.001013     -0.002388     -0.001703
      2.90483      0.62004      8.40397        -0.001269     -0.002915     -0.000114
      1.43603      1.34884      4.80959         0.002930     -0.001535     -0.001839
      0.67758      6.05846      3.93571         0.001753     -0.000266      0.000901
      1.38270     -0.69670      6.62186        -0.001136      0.002310     -0.001062
      3.23478      1.15818     10.92138         0.001013      0.002388      0.001703
      2.99919     -0.01715      3.23119        -0.000023     -0.000211      0.001076
      3.25882      2.51085      1.55777         0.000237     -0.002044      0.000038
      2.85374      2.91827      6.68185        -0.002930      0.001535      0.001839
      2.10886      2.46240      8.46305        -0.008280     -0.001512      0.005551
     -0.09374     -1.49119      5.61381        -0.000000     -0.000000      0.000000
      2.18091      1.80471      3.02839         0.008280      0.001512     -0.005551
      2.04367     -1.08940      8.43791         0.000848      0.002523      0.000103
     -0.12101      2.08114      5.66691        -0.000000     -0.000000     -0.000000
      2.24610      5.35651      3.05353        -0.000848     -0.002523     -0.000103
      0.00070      1.61197      0.17172         0.000288     -0.003000      0.003539
      4.28907      2.65514     11.31972        -0.000288      0.003000     -0.003539
 -----------------------------------------------------------------------------------
    total drift:                               -0.000000      0.000000     -0.000000
```

The levels, in eV, are:

```
on the mesh  k = 0.5000 0.0000 0.0000  spin 2  highest filled 4.5058  lowest empty 5.3667
on the mesh  k = 0.5000 0.3333 0.5000  spin 1  highest filled 3.8477  lowest empty 5.1781
at an edge   k = 0.0000 0.0000 0.0000  spin 1  highest filled 3.8739  lowest empty 5.2571
at an edge   k = 0.4000 0.0000 0.5000  spin 1  highest filled 3.9024  lowest empty 5.2020
at an edge   k = 0.0000 0.0000 0.0000  spin 2  highest filled 4.4640  lowest empty 5.5112
at an edge   k = 0.4000 0.0000 0.5000  spin 2  highest filled 4.5021  lowest empty 5.3814
```

The gap is 5.1781 − 4.5058 = 0.6723 eV.

Together, the points are:

| pressure (GPa) | volume (Å³/atom) | energy (meV/atom) | a, b, c (Å) | space group | gap (eV) | cell's moment (μB) | largest atom's moment (μB) | Co–F (Å) | Mo–F (Å) |
| --- | --- | --- | --- | --- | --- | --- | --- | --- | --- |
| 0.000 | 12.910 | 0.00 | 4.9737, 7.4890, 12.3101 | P-1 | 0.679 | 1.00 | 2.63 | 2.0254 | 1.9719 |
| 1.494 | 12.401 | 2.04 | 4.8729, 7.3762, 12.1999 | P-1 | 0.652 | 1.00 | 2.63 | 2.0150 | 1.9687 |
| 5.013 | 11.387 | 21.32 | 4.6550, 7.3035, 11.7305 | P-1 | 0.715 | 1.00 | 2.63 | 2.0024 | 1.9715 |
| 10.006 | 10.743 | 50.76 | 4.5358, 7.1457, 11.6185 | P-1 | 0.672 | 1.00 | 2.62 | 1.9836 | 1.9635 |

By 1.49 GPa the crystal's lengths have changed by -1.33% on average, and its mean bond lengths by -0.51% for Co–F and -0.16% for Mo–F. The columns of bonds follow the same pairs of atoms at every pressure, those that at rest are within 1.2 times an atom's nearest distance and under 1 Å longer than the sum of the covalent radii, or else under 1.1 times that sum, counting only a cation's distances to anions. No kind of bond shortens nearly as much as the cell, so the volume is lost largely by bending or from the spaces between the polyhedra.

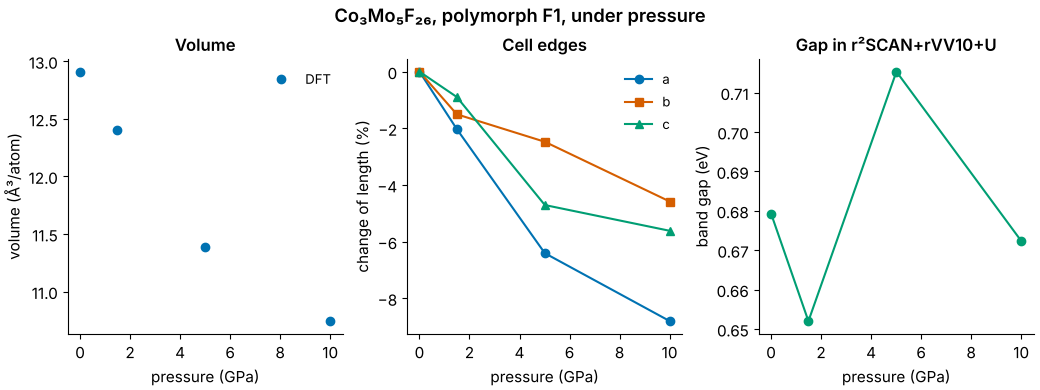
The volume of polymorph F1 against pressure (left), and the change in its cell's edges (middle) and its gap in DFT (right). That is the conventional P-1 cell of these runs, whose a, b and c at rest are 4.97, 7.49 and 12.31 Å. At 10.01 GPa the volume is 16.8% smaller than at rest.

### As a strained film

The (0 0 1) planes are the lattice's most widely spaced, with the normal (0.00, 0.01, 1.00), and are the one orientation tried for a film. That plane is stretched or squeezed equally in all directions, as a substrate would hold it, with a positive misfit for a stretch, while the atoms, the thickness and the tilt of the cell's third axis relax. The cell is bulk crystal, with no surface or interface.

At a misfit of -2.0% the points were:

```
the start, in the cell that it came from
   1 F= -.32882225E+03 E0= -.32882225E+03  d E =-.685691E-26  mag=     1.0000
point 1
DAV:  36    -0.328705475610E+03   -0.86125E-06   -0.22874E-06  7020   0.215E-02
   1 F= -.32870548E+03 E0= -.32870548E+03  d E =-.890462E-24  mag=     1.0000
  in kB      -5.86978     6.11311   -10.84934    -0.42589    -0.53598     3.05186
  largest force 168.9 meV/Å
point 2
DAV:  23    -0.328753826563E+03    0.54012E-06   -0.11225E-05  8990   0.407E-02
   1 F= -.32875383E+03 E0= -.32875383E+03  d E =-.318234E-31  mag=     1.0000
  in kB      -3.88423     8.59408   -12.84572    -1.05592     0.12015    -0.77238
  largest force 138.2 meV/Å
point 3
DAV:  18    -0.328760037132E+03   -0.16408E-05   -0.40824E-06  6900   0.434E-02
   1 F= -.32876004E+03 E0= -.32876004E+03  d E =-.202513E-32  mag=     1.0000
  in kB      -2.52588     8.05947    -8.39827    -1.26585    -0.40754     0.46696
  largest force 46.1 meV/Å
point 4
DAV:  13    -0.328760388798E+03   -0.11266E-05   -0.73992E-06  8280   0.401E-02
   1 F= -.32876039E+03 E0= -.32876039E+03  d E =-.124747E-34  mag=     1.0000
  in kB      -1.22889     9.69556    -8.63696    -0.85877     0.17012     0.36792
  largest force 29.0 meV/Å
point 5
DAV:  10    -0.328760817812E+03    0.82154E-06   -0.24171E-06  6710   0.345E-02
   1 F= -.32876082E+03 E0= -.32876082E+03  d E =-.519060E-34  mag=     1.0000
  in kB      -1.77281     9.17386    -8.59176    -0.97957    -0.05705     0.24879
  largest force 17.3 meV/Å
point 6
DAV:   8    -0.328760740029E+03    0.15304E-05   -0.73780E-06 10350   0.502E-02
   1 F= -.32876074E+03 E0= -.32876074E+03  d E =-.670654E-34  mag=     1.0000
  in kB      -1.81602     9.02686    -8.91985    -1.00970    -0.18110     0.23319
  largest force 6.9 meV/Å
```

The last point's cell, positions and forces are:

```
  volume of cell :      426.09
      direct lattice vectors                 reciprocal lattice vectors
     4.874188938  0.026970847  0.000455380     0.205132420  0.005224847  0.010776179
    -0.185735785  7.336605866 -0.021548848    -0.000758202  0.136393155  0.037294179
    -0.543242572 -3.263193028 11.923182455    -0.000009205  0.000246305  0.083937216

 POSITION                                       TOTAL-FORCE (eV/Angst)
 -----------------------------------------------------------------------------------
      1.10667      2.01020     10.51543        -0.004430      0.003874     -0.003581
      0.61797     -0.66491      9.64863         0.000670      0.000179      0.003369
      0.56212      1.06442      2.17047         0.000398     -0.002349     -0.001976
      1.08693      5.60503      1.30529        -0.001197      0.000148     -0.003306
      3.05828     -1.50465     10.59679         0.001197     -0.000148      0.003306
      3.58309      3.03597      9.73162        -0.000398      0.002349      0.001976
      1.25584      3.56242      3.18866         0.000952     -0.001286      0.000341
      3.68867      2.42093      4.15956        -0.002578     -0.000006     -0.006268
      2.83602      5.04382      4.93326         0.000952     -0.001269      0.000454
      3.73438     -1.91679      7.78547        -0.000683      0.003698     -0.001970
      0.34893      3.83726      6.01076         0.000649     -0.003919      0.002143
      3.52724      4.76529      2.25346        -0.000670     -0.000179     -0.003369
      0.45654      1.67945      7.74253         0.002578      0.000006      0.006268
      0.52362     -2.91202     11.47944         0.001062     -0.001251     -0.002095
      3.79628      0.26312      5.89133        -0.000649      0.003919     -0.002143
      3.62159      7.01240      0.42264        -0.001062      0.001251      0.002095
      1.30758      4.23584      8.71103        -0.001376      0.002217     -0.001220
      0.89173      3.01254      0.36450        -0.003143      0.001197      0.003463
      2.88937      0.53797      8.71343        -0.000952      0.001286     -0.000341
      1.22110      1.40078      5.02611        -0.005408      0.002139      0.003715
      0.41083      6.01717      4.11661         0.000683     -0.003698      0.001970
      1.30919     -0.94343      6.96883        -0.000952      0.001269     -0.000454
      3.25348      1.08784     11.53759         0.003143     -0.001197     -0.003463
      2.83763     -0.13546      3.19106         0.001376     -0.002217      0.001220
      3.03854      2.09019      1.38666         0.004430     -0.003874      0.003581
      2.92411      2.69961      6.87598         0.005408     -0.002139     -0.003715
      2.04028      2.36339      8.68266        -0.002388      0.005970      0.002330
     -0.27162     -1.63160      5.96159        -0.000000      0.000000      0.000000
      2.10493      1.73699      3.21942         0.002388     -0.005970     -0.002330
      2.14736     -1.26148      8.75041         0.000797      0.004424      0.002581
     -0.36449      2.03671      5.95082        -0.000000      0.000000      0.000000
      1.99785      5.36187      3.15168        -0.000797     -0.004424     -0.002581
      4.60730      1.60541      0.44030         0.004069      0.001869     -0.003619
     -0.46209      2.49497     11.46178        -0.004069     -0.001869      0.003619
 -----------------------------------------------------------------------------------
    total drift:                               -0.000000     -0.000000      0.000000
```

The levels, in eV, are:

```
on the mesh  k = 0.0000 0.0000 0.5000  spin 1  highest filled 2.7122  lowest empty 4.1593
on the mesh  k = 0.5000 0.0000 0.5000  spin 2  highest filled 2.5134  lowest empty 3.3578
at an edge   k = 0.0000 0.0000 0.0000  spin 1  highest filled 2.7082  lowest empty 4.1576
at an edge   k = 0.4000 0.0000 0.5000  spin 1  highest filled 2.6676  lowest empty 4.0907
at an edge   k = 0.0000 0.0000 0.0000  spin 2  highest filled 2.4714  lowest empty 3.3919
at an edge   k = 0.4000 0.0000 0.5000  spin 2  highest filled 2.5097  lowest empty 3.3607
```

The gap is 3.3578 − 2.7122 = 0.6456 eV.

At a misfit of +2.0% the points were:

```
the start, in the cell that it came from
   1 F= -.32882225E+03 E0= -.32882225E+03  d E =-.880926E-28  mag=     1.0000
point 1
DAV:  29    -0.328452832744E+03   -0.26590E-06   -0.13086E-05 10210   0.907E-02
   1 F= -.32845283E+03 E0= -.32845283E+03  d E =-.699236E-31  mag=     1.0000
  in kB     -65.68779   -77.57621   -37.97439    -5.09996    -4.23411     8.93436
  largest force 1088.0 meV/Å
point 2
DAV:  42    -0.328716976289E+03    0.20521E-06   -0.75537E-07  5840   0.210E-02
   1 F= -.32871698E+03 E0= -.32871698E+03  d E =-.875565E-11  mag=     1.0000
  in kB      -4.80421   -14.57046   -11.73786     4.41801     3.18646    -4.66603
  largest force 481.8 meV/Å
point 3
DAV:  35    -0.328729680860E+03   -0.44226E-06   -0.16811E-05 10170   0.116E-01
   1 F= -.32872968E+03 E0= -.32872968E+03  d E =-.451325E-12  mag=     1.0000
  in kB      -9.81745   -20.27545     1.23065     0.92066    -1.54493     2.17386
  largest force 466.0 meV/Å
point 4
DAV:  27    -0.328757934446E+03   -0.98658E-06   -0.57567E-06  8070   0.140E-02
   1 F= -.32875793E+03 E0= -.32875793E+03  d E =-.414199E-14  mag=     1.0000
  in kB     -15.20378   -25.69783    -9.04761     0.03664     0.20767     0.64614
  largest force 81.3 meV/Å
point 5
DAV:  12    -0.328758905294E+03   -0.16827E-05   -0.16825E-06  6460   0.265E-02
   1 F= -.32875891E+03 E0= -.32875891E+03  d E =-.939549E-13  mag=     1.0000
  in kB     -13.17006   -23.10397    -8.34672     1.07941     0.53246     0.05416
  largest force 23.3 meV/Å
point 6
DAV:  11    -0.328758027332E+03    0.12349E-05   -0.15436E-06  7200   0.317E-02
   1 F= -.32875803E+03 E0= -.32875803E+03  d E =-.643464E-13  mag=     1.0000
  in kB     -12.70366   -22.63536    -8.06450     1.31808     0.41741     0.06311
  largest force 33.6 meV/Å
point 7
DAV:   9    -0.328758905784E+03   -0.93058E-06   -0.13817E-05 12380   0.514E-02
   1 F= -.32875891E+03 E0= -.32875891E+03  d E =-.190939E-13  mag=     1.0000
  in kB     -13.24091   -23.26942    -8.02706     0.94295     0.17582     0.16018
  largest force 15.0 meV/Å
point 8
DAV:  10    -0.328758432064E+03   -0.13180E-05   -0.53813E-06  9030   0.273E-02
   1 F= -.32875843E+03 E0= -.32875843E+03  d E =-.463303E-14  mag=     1.0000
  in kB     -13.39792   -23.75153    -7.92706     0.81965     0.21664     0.49348
  largest force 25.8 meV/Å
point 9
DAV:   9    -0.328758718530E+03    0.43069E-06   -0.34420E-06  7890   0.281E-02
   1 F= -.32875872E+03 E0= -.32875872E+03  d E =-.161028E-13  mag=     1.0000
  in kB     -13.42464   -23.58790    -8.19341     0.85001     0.34615     0.32702
  largest force 7.2 meV/Å
```

The last point's cell, positions and forces are:

```
  volume of cell :      452.69
      direct lattice vectors                 reciprocal lattice vectors
     5.073125797  0.027949086 -0.012831016     0.197117951  0.005168471  0.011582610
    -0.193498329  7.635580723 -0.114161296    -0.000624252  0.131543820  0.039717925
    -0.596797443 -3.547424870 11.739517415     0.000209375  0.001284851  0.085581275

 POSITION                                       TOTAL-FORCE (eV/Angst)
 -----------------------------------------------------------------------------------
      1.14062      2.03626     10.30740         0.001360      0.001653     -0.000832
      0.67271     -0.91943      9.52019         0.002925      0.003494      0.000586
      0.55331      1.09975      2.17114        -0.002431     -0.001926      0.000505
      1.08961      5.80460      1.20297         0.001413      0.000553      0.000273
      3.19322     -1.68850     10.40956        -0.001413     -0.000553     -0.000273
      3.72952      3.01635      9.44139         0.002431      0.001926     -0.000505
      1.45340      3.68880      3.08051        -0.000669     -0.001311      0.002294
      3.80244      2.39439      4.02174        -0.002856     -0.002720     -0.001912
      2.96114      5.25533      4.77031         0.000187     -0.002707      0.001070
      3.85000     -1.98256      7.64172        -0.000162      0.003432      0.001306
      0.18808      3.89650      5.85908         0.000122     -0.001491     -0.000797
      3.61012      5.03554      2.09233        -0.002925     -0.003494     -0.000586
      0.48039      1.72171      7.59079         0.002856      0.002720      0.001912
      0.46839     -3.17383     11.31509        -0.000373      0.000505      0.001030
      4.09475      0.21961      5.75345        -0.000122      0.001491      0.000797
      3.81444      7.28993      0.29743         0.000373     -0.000505     -0.001030
      1.51036      4.31216      8.48058         0.002156      0.006287      0.000504
      0.79830      3.04741      0.40997        -0.005577     -0.001092      0.004478
      2.82943      0.42731      8.53202         0.000669      0.001311     -0.002294
      1.23825      1.49724      4.91325         0.000399     -0.002838      0.000920
      0.43283      6.09867      3.97081         0.000162     -0.003432     -0.001306
      1.32169     -1.13923      6.84222        -0.000187      0.002707     -0.001070
      3.48453      1.06870     11.20255         0.005577      0.001092     -0.004478
      2.77247     -0.19606      3.13195        -0.002156     -0.006287     -0.000504
      3.14221      2.07984      1.30513        -0.001360     -0.001653      0.000832
      3.04458      2.61886      6.69928        -0.000399      0.002838     -0.000920
      2.11772      2.34909      8.48419         0.000485      0.003206     -0.000161
     -0.29840     -1.77371      5.86976        -0.000000      0.000000      0.000000
      2.16511      1.76702      3.12833        -0.000485     -0.003206      0.000161
      2.21779     -1.43078      8.59897         0.000188      0.002804      0.001196
     -0.39515      2.04408      5.81268        -0.000000      0.000000      0.000000
      2.06504      5.54689      3.01355        -0.000188     -0.002804     -0.001196
      4.76759      1.60678      0.43308        -0.000255      0.002833      0.004088
     -0.48476      2.50932     11.17945         0.000255     -0.002833     -0.004088
 -----------------------------------------------------------------------------------
    total drift:                                0.000000      0.000000     -0.000000
```

The levels, in eV, are:

```
on the mesh  k = 0.5000 0.0000 0.5000  spin 1  highest filled 2.1565  lowest empty 3.5682
on the mesh  k = 0.5000 0.0000 0.5000  spin 2  highest filled 1.9667  lowest empty 2.8583
at an edge   k = 0.0000 0.0000 0.0000  spin 1  highest filled 2.1504  lowest empty 3.6018
at an edge   k = 0.4000 0.0000 0.5000  spin 1  highest filled 2.1563  lowest empty 3.5702
at an edge   k = 0.0000 0.0000 0.0000  spin 2  highest filled 1.9204  lowest empty 2.9013
at an edge   k = 0.4000 0.0000 0.5000  spin 2  highest filled 1.9619  lowest empty 2.8627
```

The gap is 2.8583 − 2.1565 = 0.7018 eV.

The stress that the unstrained cell keeps does work on any strain, which would favour one sign. So the strain energy is the energy less V₀ σ₀:ε, where ε is the whole strain of the relaxed cell. Together, the points are:

| misfit (%) | energy (meV/atom) | strain energy (meV/atom) | from the elastic tensor (meV/atom) | mean tension in the plane (GPa) | strain along the normal (%) | space group | gap (eV) | cell's moment (μB) | largest atom's moment (μB) |
| --- | --- | --- | --- | --- | --- | --- | --- | --- | --- |
| -2.0 | 1.81 | 2.01 | 1.80 | -1.266 | 1.08 | P-1 | 0.646 | 1.00 | 2.63 |
| 0.0 | 0.00 | 0.00 | 0.00 | 0.000 | 0.00 | P-1 | 0.679 | 1.00 | 2.63 |
| 2.0 | 1.87 | 1.66 | 1.80 | 0.995 | -0.87 | P-1 | 0.702 | 1.00 | 2.63 |

The elastic tensor gives this plane a biaxial modulus M of 56.0 GPa, an energy of M e² per volume, and a strain along the normal of -0.48 e. The strain energies depart from that as the response stops being linear.

A strain can split a band edge or change which band it is, so the gap's slope is given for each side, from the unstrained point and the nearest other. For each 1% by which the misfit rises it is +17 meV when squeezed and +11 meV when stretched.

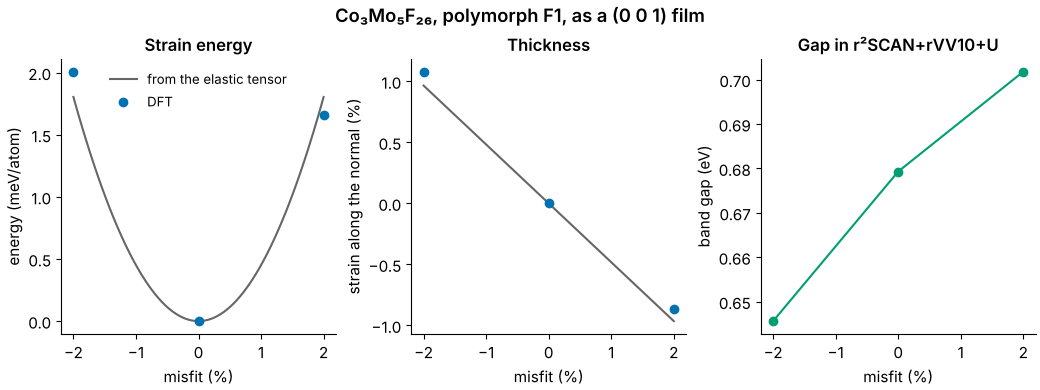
The strain energy of polymorph F1 when its (0 0 1) plane is stretched or squeezed equally in all directions (left), and its strain along the normal (middle) and its gap in DFT (right). The grey lines are what the elastic tensor predicts.

Fresh starts in a first set of strained cells, which isn't listed, settled in more than one electronic state. The unstrained cell's is what its own start gave, and need not be the lowest.

Between 1.49 and 5.01 GPa an atom of F moves by 0.54 Å, so the structure has rearranged, and any fits, slopes and changes of lengths use only the points before that. The open shells may be filled differently from there on, so any later gaps needn't lie on one curve.

Too few pressures are left for a fit.

### How far to trust it

These runs follow this polymorph alone, in its own cell and symmetry, so they would miss most transitions. A U was fitted to HSE06's gap or a share of it, and is held fixed under strain, so the gap at rest is no independent result, and only its changes are.

## Ideal strength of Co3Mo5F26, polymorph F1

The ideal strength is the highest stress that a perfect crystal bears before it gives way. A real one fails at its flaws far sooner, but the ideal strength sets the limit, and shows which bonds go first and whether shear or tension is the easier way to fail.

The values are for this polymorph's structure F1-1.

The settings and the unstrained structure are those of the elastic constants: VASP with plane waves up to 600 eV and r²SCAN+rVV10 with a Hubbard U of 2.5 eV on Co's d shell (fitted to HSE06's moment) and 1.3 eV on Mo's d shell (fitted to half of HSE06's gap), in a cell of 34 atoms with a 4×3×2 k-mesh. To keep one filling of the open shells, each distorted cell's run starts in the cell that it came from, where it must give that cell's energy to 0.1 meV per atom, if need be by restarting from that cell's on-site density matrices. It then carries those orbitals over. There is no spin–orbit coupling. The spins are in the lowest collinear order that fits this cell. A larger cell may hold a lower one. A load is applied in steps, each to the last one's relaxed cell. One strain is imposed, and the other five and the atoms relax until those stresses match the unstrained cell's, to forces under 10 meV/Å, or 20 after eight points. A relaxation starts from a guess in the open learned potential PET-OMat, where that stays near the start. That guess could break a bond too soon, so where the stress falls by over 3% straight after its highest, the step is done again without it. A load ends once its stress has fallen by about 2% from its highest, or after twelve steps or 1,200 core-hours, or at a step that doesn't settle. So only the first peak is found, which may be a slip or a change of structure rather than a fracture. The first pull is across the most widely spaced planes. The shear slides the most widely spaced planes along their shortest repeat, in one sense only. The cell keeps whatever symmetry the load leaves it, so a weaker way of failing that breaks that symmetry, or needs a larger cell, would be missed. The numbers of k-points and of points in the Fourier grids stay as they were, so along a stretch the k-mesh gets finer and the grids coarser.

For each point the listings have VASP's last cycle, its energy in eV and its stress, and then the largest force. The stress is in kbar, in the order xx, yy, zz, xy, yz, zx, and is positive in compression. In the tables it is multiplied by −0.1 and resolved on the load. It is the true stress, and the strain is the engineering one. Normal stresses first have the finite basis's offset taken off, which is 0.819 GPa, with tension positive, times the unstrained volume over the cell's own. The unstrained cell keeps a stress of 0.046 0.077 0.023 -0.017 -0.026 -0.002 GPa, with tension positive and in the order xx, yy, zz, yz, xz, xy. Indices are the conventional cell's, and Cartesian directions refer to the Cartesian frame of the conventional cell's vectors. The unstrained cell's last point was:

```
DAV:  14    -0.328822242398E+03    0.30169E-06   -0.20157E-07  5450   0.101E-02
   1 F= -.32882224E+03 E0= -.32882224E+03  d E =-.341668E-25  mag=     1.0000
  in kB      -8.64863    -8.95888    -8.41891     0.02056     0.17157     0.25974
```

Gaps are followed on the k-mesh alone, whose points are in the calculated cell's reciprocal vectors, so the true one may be smaller.

The levels, in eV, are:

```
on the mesh  k = 0.0000 0.0000 0.5000  spin 1  highest filled 2.4318  lowest empty 3.8803
on the mesh  k = 0.5000 0.0000 0.5000  spin 2  highest filled 2.2388  lowest empty 3.1111
```

The gap is 3.1111 − 2.4318 = 0.6793 eV.

### The pull across (0 0 1)

In Cartesian axes the pull is along (0.00, 0.01, 1.00). Each step adds a strain of 4% to the last cell. Step 4, where the stress falls, started without a guess.

Step 1:

```
the start, in the cell that it came from
   1 F= -.32882008E+03 E0= -.32882008E+03  d E =-.547087E-26  mag=     1.0000
point 1
DAV:  43    -0.328591200300E+03    0.70518E-06   -0.27754E-06  7460   0.599E-02
   1 F= -.32859120E+03 E0= -.32859120E+03  d E =-.839023E-19  mag=     1.0000
  in kB      -7.92855    -8.31763   -26.55011    -0.96894     0.09760     2.95439
  largest force 176.1 meV/Å
point 2
DAV:  32    -0.328673871177E+03   -0.10351E-05   -0.52724E-06  7000   0.255E-02
   1 F= -.32867387E+03 E0= -.32867387E+03  d E =-.634722E-17  mag=     1.0000
  in kB     -11.21059    -9.67775   -33.77082    -0.91794    -0.62901     0.22319
  largest force 146.7 meV/Å
point 3
DAV:  28    -0.328691825478E+03   -0.16615E-05   -0.55823E-06  8200   0.247E-02
   1 F= -.32869183E+03 E0= -.32869183E+03  d E =-.225366E-17  mag=     1.0000
  in kB     -11.34653   -10.29392   -33.78889    -0.55140     0.27466     0.26244
  largest force 144.4 meV/Å
point 4
DAV:  22    -0.328693903943E+03   -0.87253E-06   -0.91665E-07  6075   0.206E-02
   1 F= -.32869390E+03 E0= -.32869390E+03  d E =-.260696E-14  mag=     1.0000
  in kB      -8.50722    -8.75463   -32.18939     0.60761    -0.02396     0.35250
  largest force 47.0 meV/Å
point 5
DAV:  11    -0.328694690071E+03   -0.13058E-05   -0.20834E-06  7140   0.282E-02
   1 F= -.32869469E+03 E0= -.32869469E+03  d E =-.590728E-16  mag=     1.0000
  in kB      -8.07850    -8.81540   -31.58413    -0.06713    -0.03815     0.28716
  largest force 48.0 meV/Å
point 6
DAV:  10    -0.328695261145E+03   -0.12595E-05   -0.19559E-06  6620   0.332E-02
   1 F= -.32869526E+03 E0= -.32869526E+03  d E =-.104967E-15  mag=     1.0000
  in kB      -8.60559    -8.78604   -32.38412    -0.02095     0.29590     0.33110
  largest force 17.9 meV/Å
point 7
DAV:   9    -0.328695233743E+03   -0.25515E-06   -0.99595E-06 11540   0.367E-02
   1 F= -.32869523E+03 E0= -.32869523E+03  d E =-.202057E-15  mag=     1.0000
  in kB      -8.78689    -8.86542   -32.31303    -0.04412    -0.02435     0.20664
  largest force 10.1 meV/Å
point 8
DAV:   9    -0.328695191780E+03   -0.47452E-06   -0.61681E-06 10020   0.348E-02
   1 F= -.32869519E+03 E0= -.32869519E+03  d E =-.261239E-15  mag=     1.0000
  in kB      -8.62764    -9.00159   -32.44821     0.05064    -0.01073     0.26806
  largest force 14.8 meV/Å
point 9
DAV:   8    -0.328695262902E+03    0.10314E-05   -0.63668E-06  9850   0.476E-02
   1 F= -.32869526E+03 E0= -.32869526E+03  d E =-.243523E-15  mag=     1.0000
  in kB      -8.42881    -8.96193   -32.22260     0.09748     0.20816     0.27542
  largest force 10.9 meV/Å
```

The last point's cell, positions and forces are:

```
  volume of cell :      442.51
      direct lattice vectors                 reciprocal lattice vectors
     4.832038198  0.019589407 -0.028826657     0.206999219  0.005613456  0.011728628
    -0.197592821  7.470519722 -0.088149630    -0.000321191  0.134292548  0.037420355
    -0.604025410 -3.429313555 12.301787397     0.000482758  0.000975440  0.081584623

 POSITION                                       TOTAL-FORCE (eV/Angst)
 -----------------------------------------------------------------------------------
      1.02096      1.97507     10.78412         0.009625      0.003965     -0.003112
      0.58465     -0.83467      9.93320         0.001137      0.005106     -0.000997
      0.53066      1.10489      2.17793        -0.003051     -0.000853      0.002414
      1.03122      5.70002      1.29394         0.001087      0.001500      0.001570
      2.99920     -1.63922     10.89087        -0.001087     -0.001500     -0.001570
      3.49976      2.95591     10.00689         0.003051      0.000853     -0.002414
      1.24718      3.61988      3.20814         0.000150     -0.002979      0.001170
      3.60739      2.40792      4.28278         0.002685     -0.005457      0.000282
      2.75821      5.13764      4.96377        -0.000314     -0.003165      0.001659
      3.67960     -1.99402      7.97533         0.001378      0.000978      0.000905
      0.24581      3.84966      6.15285         0.000141      0.004158     -0.003641
      3.44577      4.89546      2.25161        -0.001137     -0.005106      0.000997
      0.42303      1.65287      7.90204        -0.002685      0.005457     -0.000282
      0.46187     -3.07740     11.86726         0.002026      0.000566     -0.003958
      3.78461      0.21113      6.03196        -0.000141     -0.004158      0.003641
      3.56855      7.13819      0.31755        -0.002026     -0.000566      0.003958
      1.31469      4.21457      8.91339         0.002508      0.004097     -0.000095
      0.86238      3.02391      0.29856        -0.000055      0.002652     -0.001881
      2.78324      0.44091      8.97667        -0.000150      0.002979     -0.001170
      1.16534      1.44680      5.10551         0.002644     -0.003364      0.000065
      0.35082      6.05481      4.20948        -0.001378     -0.000978     -0.000905
      1.27221     -1.07685      7.22104         0.000314      0.003165     -0.001659
      3.16804      1.03688     11.88625         0.000055     -0.002652      0.001881
      2.71573     -0.15377      3.27142        -0.002508     -0.004097      0.000095
      3.00946      2.08573      1.40069        -0.009625     -0.003965      0.003112
      2.86508      2.61399      7.07931        -0.002644      0.003364     -0.000065
      1.97889      2.29975      8.91363         0.003562      0.007452     -0.002859
     -0.30201     -1.71466      6.15089        -0.000000     -0.000000     -0.000000
      2.05153      1.76105      3.27119        -0.003562     -0.007452      0.002859
      2.11117     -1.39255      9.00896         0.002527      0.004533     -0.003750
     -0.40081      2.02060      6.10682        -0.000000     -0.000000      0.000000
      1.91925      5.45335      3.17585        -0.002527     -0.004533      0.003750
      4.54930      1.60551      0.39789         0.003532     -0.004028     -0.005318
     -0.51888      2.45528     11.78692        -0.003532      0.004028      0.005318
 -----------------------------------------------------------------------------------
    total drift:                               -0.000000      0.000000      0.000000
```

The levels, in eV, are:

```
on the mesh  k = 0.0000 0.0000 0.5000  spin 1  highest filled 2.3448  lowest empty 3.8011
on the mesh  k = 0.5000 0.0000 0.5000  spin 2  highest filled 2.1284  lowest empty 3.0373
```

The gap is 3.0373 − 2.3448 = 0.6925 eV.

Step 2:

```
the start, in the cell that it came from
   1 F= -.32869526E+03 E0= -.32869526E+03  d E =-.102971E-43  mag=     1.0000
point 1
DAV:  31    -0.328206751262E+03   -0.15530E-05   -0.25208E-06  6808   0.375E-02
   1 F= -.32820675E+03 E0= -.32820675E+03  d E =-.839229E-13  mag=     1.0000
  in kB      -7.29239    -8.56909   -53.03359    -0.95563     0.52825     1.77645
  largest force 172.6 meV/Å
point 2
DAV:  31    -0.328279147200E+03   -0.83434E-06   -0.84825E-06  8704   0.606E-02
   1 F= -.32827915E+03 E0= -.32827915E+03  d E =-.186515E-12  mag=     1.0000
  in kB     -11.65315    -9.47429   -60.80284    -0.52262    -0.74549     0.70945
  largest force 118.6 meV/Å
point 3
DAV:  19    -0.328288440388E+03   -0.16629E-05   -0.20044E-06  6456   0.331E-02
   1 F= -.32828844E+03 E0= -.32828844E+03  d E =-.471625E-12  mag=     1.0000
  in kB      -8.78527    -9.69236   -59.02203    -0.19913    -0.15636    -0.04521
  largest force 72.5 meV/Å
point 4
DAV:  19    -0.328289607602E+03   -0.12742E-05   -0.66520E-06  7704   0.305E-02
   1 F= -.32828961E+03 E0= -.32828961E+03  d E =-.642181E-11  mag=     1.0000
  in kB      -8.31735    -8.44315   -58.44482     0.11779    -0.16513     0.31827
  largest force 29.2 meV/Å
point 5
DAV:   9    -0.328290091428E+03    0.48179E-06   -0.16879E-05 14456   0.451E-02
   1 F= -.32829009E+03 E0= -.32829009E+03  d E =-.445499E-11  mag=     1.0000
  in kB      -8.53341    -8.73275   -58.73852    -0.11209    -0.09782     0.36804
  largest force 17.7 meV/Å
point 6
DAV:  12    -0.328290170175E+03   -0.61248E-06   -0.13867E-06  6304   0.228E-02
   1 F= -.32829017E+03 E0= -.32829017E+03  d E =-.634075E-53  mag=     1.0000
  in kB      -8.46788    -8.98037   -58.90021     0.05911    -0.07458     0.21466
  largest force 23.2 meV/Å
point 7
DAV:  32    -0.328290160402E+03   -0.92068E-06   -0.62904E-06  8592   0.641E-02
   1 F= -.32829016E+03 E0= -.32829016E+03  d E =-.619776E-53  mag=     1.0000
  in kB      -8.51270    -8.99597   -58.90406     0.03313    -0.16982     0.17166
  largest force 21.8 meV/Å
point 8
DAV:  10    -0.328289983071E+03   -0.16879E-05   -0.67189E-06  8560   0.382E-02
   1 F= -.32828998E+03 E0= -.32828998E+03  d E =-.819719E-52  mag=     1.0000
  in kB      -8.53673    -8.81177   -58.93007     0.03845    -0.31442     0.21213
  largest force 6.3 meV/Å
```

The last point's cell, positions and forces are:

```
  volume of cell :      446.88
      direct lattice vectors                 reciprocal lattice vectors
     4.707311468  0.015114796 -0.062445144     0.212585401  0.005892255  0.012727266
    -0.200401641  7.447268381 -0.100472780     0.000046983  0.134766554  0.036161861
    -0.671274256 -3.435116688 12.802725419     0.001037252  0.001086356  0.078454236

 POSITION                                       TOTAL-FORCE (eV/Angst)
 -----------------------------------------------------------------------------------
      0.90569      1.94376     11.19465        -0.000669     -0.003972      0.002934
      0.51315     -0.86596     10.26951        -0.000189      0.000277     -0.000558
      0.50828      1.13171      2.17768        -0.001405     -0.003069     -0.000296
      0.97219      5.68670      1.35073        -0.000514     -0.005366      0.001250
      2.86345     -1.65943     11.28908         0.000514      0.005366     -0.001250
      3.32736      2.89556     10.46212         0.001405      0.003069      0.000296
      1.13728      3.61027      3.30666         0.001429     -0.000663      0.000467
      3.45407      2.39996      4.48780         0.000511     -0.000716     -0.001525
      2.61882      5.12927      5.09831        -0.001051      0.001039     -0.000841
      3.56445     -2.02272      8.24777        -0.000054     -0.000347      0.001189
      0.20823      3.83742      6.38280        -0.003008      0.001993      0.003744
      3.32249      4.89322      2.37030         0.000189     -0.000277      0.000558
      0.38157      1.62731      8.15201        -0.000511      0.000716      0.001525
      0.38965     -3.09115     12.36788        -0.001225      0.004635      0.004103
      3.62741      0.18985      6.25700         0.003008     -0.001993     -0.003744
      3.44598      7.11842      0.27192         0.001225     -0.004635     -0.004103
      1.22413      4.16508      9.24010         0.002024     -0.001784      0.001632
      0.87505      2.99545      0.15616        -0.000638     -0.002089      0.000390
      2.69836      0.41700      9.33314        -0.001429      0.000663     -0.000467
      1.08367      1.44719      5.26858         0.001654     -0.000100      0.002896
      0.27118      6.04999      4.39203         0.000054      0.000347     -0.001189
      1.21682     -1.10200      7.54150         0.001051     -0.001039      0.000841
      2.96058      1.03182     12.48365         0.000638      0.002089     -0.000390
      2.61150     -0.13781      3.39971        -0.002024      0.001784     -0.001632
      2.92994      2.08350      1.44516         0.000669      0.003972     -0.002934
      2.75197      2.58007      7.37123        -0.001654      0.000100     -0.002896
      1.88314      2.26034      9.25524         0.000868     -0.001192     -0.002173
     -0.33564     -1.71756      6.40136         0.000000      0.000000      0.000000
      1.95249      1.76693      3.38457        -0.000868      0.001192      0.002173
      2.03670     -1.42200      9.34461         0.000134     -0.001146     -0.000784
     -0.43584      2.00608      6.35113        -0.000000      0.000000      0.000000
      1.79894      5.44927      3.29520        -0.000134      0.001146      0.000784
      4.40869      1.60731      0.34839        -0.003879     -0.001975      0.003924
     -0.57305      2.41996     12.29142         0.003879      0.001975     -0.003924
 -----------------------------------------------------------------------------------
    total drift:                                0.000000      0.000000      0.000000
```

The levels, in eV, are:

```
on the mesh  k = 0.0000 0.0000 0.5000  spin 1  highest filled 2.2296  lowest empty 3.6939
on the mesh  k = 0.0000 0.0000 0.5000  spin 2  highest filled 1.9299  lowest empty 2.9803
```

The gap is 2.9803 − 2.2296 = 0.7507 eV.

Step 3:

```
the start, in the cell that it came from
   1 F= -.32828999E+03 E0= -.32828999E+03  d E =-.161903E-12  mag=     1.0000
point 1
DAV:  31    -0.327535287440E+03   -0.96676E-07   -0.17914E-06  6512   0.352E-02
   1 F= -.32753529E+03 E0= -.32753529E+03  d E =-.236413E-31  mag=     1.0000
  in kB      -5.79791    -8.27066   -81.65226    -0.73329     0.49756     1.03154
  largest force 155.2 meV/Å
point 2
DAV:  34    -0.327570595119E+03   -0.14046E-05   -0.60703E-06  7880   0.432E-02
   1 F= -.32757060E+03 E0= -.32757060E+03  d E =-.744010E-34  mag=     1.0000
  in kB     -10.97630    -9.55814   -88.77461    -0.41864    -0.86763     1.03638
  largest force 148.4 meV/Å
point 3
DAV:  13    -0.327577175638E+03   -0.73975E-06   -0.12921E-05 11088   0.443E-02
   1 F= -.32757718E+03 E0= -.32757718E+03  d E =-.497946E-32  mag=     1.0000
  in kB      -7.77099    -9.14011   -85.58612     0.10327    -0.54224    -0.15977
  largest force 37.6 meV/Å
point 4
DAV:  12    -0.327577462727E+03   -0.78992E-06   -0.10378E-05  9944   0.483E-02
   1 F= -.32757746E+03 E0= -.32757746E+03  d E =-.336209E-30  mag=     1.0000
  in kB      -8.09879    -8.27249   -85.21906     0.09985    -0.39505     0.20676
  largest force 38.3 meV/Å
point 5
DAV:  10    -0.327577787475E+03   -0.89445E-06   -0.74801E-06  9024   0.417E-02
   1 F= -.32757779E+03 E0= -.32757779E+03  d E =-.321947E-29  mag=     1.0000
  in kB      -8.34163    -8.40594   -85.25551     0.02641    -0.40127     0.23471
  largest force 8.6 meV/Å
point 6
DAV:  11    -0.327577795566E+03   -0.58912E-06   -0.22826E-06  6848   0.275E-02
   1 F= -.32757780E+03 E0= -.32757780E+03  d E =-.696982E-29  mag=     1.0000
  in kB      -8.65777    -9.01056   -85.43032    -0.01915    -0.52486     0.22163
  largest force 18.7 meV/Å
point 7
DAV:  10    -0.327577934326E+03   -0.43398E-06   -0.42144E-06  7544   0.362E-02
   1 F= -.32757793E+03 E0= -.32757793E+03  d E =-.646182E-28  mag=     1.0000
  in kB      -8.36849    -8.74183   -85.24315     0.02933    -0.41264     0.22243
  largest force 12.3 meV/Å
point 8
DAV:  10    -0.327577912248E+03   -0.23119E-06   -0.16972E-06  6136   0.249E-02
   1 F= -.32757791E+03 E0= -.32757791E+03  d E =-.318537E-27  mag=     1.0000
  in kB      -8.46282    -9.19321   -85.14140    -0.04136    -0.47089     0.30993
  largest force 19.8 meV/Å
point 9
DAV:   8    -0.327577967390E+03    0.88010E-07   -0.17997E-06  7840   0.267E-02
   1 F= -.32757797E+03 E0= -.32757797E+03  d E =-.107904E-27  mag=     1.0000
  in kB      -8.44370    -9.03092   -85.17764    -0.11783    -0.57092     0.29857
  largest force 21.9 meV/Å
point 10
DAV:   8    -0.327577838630E+03    0.15343E-05   -0.37036E-06  8688   0.345E-02
   1 F= -.32757784E+03 E0= -.32757784E+03  d E =-.868870E-27  mag=     1.0000
  in kB      -8.46727    -8.97603   -85.27621     0.07910    -0.34470     0.28347
  largest force 8.3 meV/Å
```

The last point's cell, positions and forces are:

```
  volume of cell :      453.95
      direct lattice vectors                 reciprocal lattice vectors
     4.612747874  0.007205201 -0.108799538     0.217117484  0.006299556  0.014279513
    -0.208573534  7.425003781 -0.104293673     0.000609752  0.135186063  0.034804140
    -0.776769889 -3.426349986 13.322219762     0.001777923  0.001109758  0.075451649

 POSITION                                       TOTAL-FORCE (eV/Angst)
 -----------------------------------------------------------------------------------
      0.75010      1.90738     11.69250        -0.000752      0.001589     -0.004540
      0.42495     -0.90532     10.59521         0.001698      0.002486      0.001774
      0.51036      1.18313      2.15732        -0.001413      0.001613     -0.000893
      0.90671      5.67771      1.43233        -0.002458      0.004380      0.000280
      2.72069     -1.67185     11.67679         0.002458     -0.004380     -0.000280
      3.11705      2.82273     10.95181         0.001413     -0.001613      0.000893
      1.03007      3.60988      3.43477        -0.003687      0.000736      0.003559
      3.29135      2.39451      4.69729         0.002534      0.002269      0.001189
      2.48668      5.12978      5.24735        -0.003136     -0.003546      0.003029
      3.44078     -2.05246      8.52330         0.004277      0.002424     -0.001199
      0.14643      3.83428      6.63004         0.002580      0.003685      0.001215
      3.20245      4.91118      2.51391        -0.001698     -0.002486     -0.001774
      0.33605      1.61135      8.41184        -0.002534     -0.002269     -0.001189
      0.27834     -3.09838     12.88175        -0.001160      0.001929     -0.001337
      3.48098      0.17158      6.47909        -0.002580     -0.003685     -0.001215
      3.34907      7.10424      0.22737         0.001160     -0.001929      0.001337
      1.12769      4.11146      9.57939         0.000646     -0.000799     -0.007917
      0.88288      2.97323     -0.01634        -0.000481      0.000140      0.003343
      2.59733      0.39598      9.67435         0.003687     -0.000736     -0.003559
      0.97984      1.45522      5.45510         0.002721      0.000441     -0.002278
      0.18663      6.05832      4.58583        -0.004277     -0.002424      0.001199
      1.14072     -1.12392      7.86178         0.003136      0.003546     -0.003029
      2.74453      1.03263     13.12547         0.000481     -0.000140     -0.003343
      2.49972     -0.10560      3.52973        -0.000646      0.000799      0.007917
      2.87731      2.09848      1.41662         0.000752     -0.001589      0.004540
      2.64756      2.55064      7.65403        -0.002721     -0.000441      0.002278
      1.78439      2.22287      9.60436        -0.001719     -0.001906     -0.000935
     -0.38838     -1.71317      6.66111        -0.000000     -0.000000     -0.000000
      1.84301      1.78299      3.50476         0.001719      0.001906      0.000935
      1.95235     -1.45126      9.67494         0.003016     -0.000474     -0.007679
     -0.49267      1.99933      6.60896        -0.000000     -0.000000     -0.000000
      1.67505      5.45712      3.43419        -0.003016      0.000474      0.007679
      4.30563      1.61512      0.26405        -0.005327      0.002445      0.001116
     -0.67822      2.39074     12.84508         0.005327     -0.002445     -0.001116
 -----------------------------------------------------------------------------------
    total drift:                                0.000000      0.000000     -0.000000
```

The levels, in eV, are:

```
on the mesh  k = 0.0000 0.0000 0.5000  spin 1  highest filled 2.0476  lowest empty 3.5062
on the mesh  k = 0.0000 0.0000 0.0000  spin 2  highest filled 1.8156  lowest empty 2.9412
```

The gap is 2.9412 − 2.0476 = 0.8936 eV.

Step 4:

```
the start, in the cell that it came from
   1 F= -.32757775E+03 E0= -.32757775E+03  d E =-.139195E-71  mag=     1.0000
point 1
DAV:  33    -0.326258958274E+03    0.29358E-06   -0.27341E-06  7544   0.154E-02
   1 F= -.32625896E+03 E0= -.32625896E+03  d E =-.295615E-19  mag=     1.0000
  in kB     -45.65418   -22.08156  -156.92879     5.39087    -2.04719    -5.69945
  largest force 710.7 meV/Å
point 2
DAV:  29    -0.326555316225E+03    0.71037E-06   -0.81246E-06  8248   0.399E-02
   1 F= -.32655532E+03 E0= -.32655532E+03  d E =-.490590E-15  mag=     1.0000
  in kB     -12.47337    -8.24161  -116.96155    -0.33133    -1.26936    -5.97097
  largest force 109.5 meV/Å
point 3
DAV:  42    -0.326646503137E+03   -0.13359E-05   -0.62859E-07  5944   0.187E-02
   1 F= -.32664650E+03 E0= -.32664650E+03  d E =-.988268E-82  mag=     1.0000
  in kB      -5.02476    -8.38456   -95.53423    -0.30400    -0.06404    -1.47303
  largest force 155.0 meV/Å
point 4
DAV:  32    -0.326696423859E+03    0.67907E-07   -0.15299E-06  6392   0.208E-02
   1 F= -.32669642E+03 E0= -.32669642E+03  d E =-.744204E-37  mag=     1.0000
  in kB      -2.75053    -7.22088   -81.40286    -0.44106    -0.18482    -1.08586
  largest force 158.2 meV/Å
point 5
DAV:  40    -0.326729913004E+03   -0.16168E-05   -0.45837E-06  7688   0.368E-02
   1 F= -.32672991E+03 E0= -.32672991E+03  d E =-.402254E-19  mag=     1.0000
  in kB      -6.06829    -6.83471   -74.99719    -0.15320     0.13669     1.17814
  largest force 136.1 meV/Å
point 6
DAV:  29    -0.326748236711E+03   -0.23539E-06   -0.85778E-06  8648   0.711E-02
   1 F= -.32674824E+03 E0= -.32674824E+03  d E =-.358963E-15  mag=     1.0000
  in kB      -7.63753    -8.21491   -69.47555     0.02391    -0.16555    -0.75075
  largest force 79.6 meV/Å
point 7
DAV:  15    -0.326743918528E+03   -0.83181E-06   -0.95513E-06  9944   0.459E-02
   1 F= -.32674392E+03 E0= -.32674392E+03  d E =-.245478E-23  mag=     1.0000
  in kB      -6.68067    -8.17083   -65.38056     0.12116     0.00194     1.95121
  largest force 180.4 meV/Å
point 8
DAV:  13    -0.326752627679E+03   -0.15559E-05   -0.14969E-05 10792   0.448E-02
   1 F= -.32675263E+03 E0= -.32675263E+03  d E =-.687113E-16  mag=     1.0000
  in kB      -7.83120    -8.14020   -64.24057     0.19449    -0.55551     1.65013
  largest force 62.6 meV/Å
point 9
DAV:  12    -0.326753541563E+03    0.15663E-05   -0.83381E-06 10688   0.347E-02
   1 F= -.32675354E+03 E0= -.32675354E+03  d E =-.336791E-14  mag=     1.0000
  in kB      -7.57100    -8.34186   -64.71306     0.13666    -0.50036     1.47267
  largest force 47.8 meV/Å
point 10
DAV:  16    -0.326753311462E+03   -0.11274E-05   -0.26086E-06  6832   0.289E-02
   1 F= -.32675331E+03 E0= -.32675331E+03  d E =-.430817E-15  mag=     1.0000
  in kB      -7.99003    -8.25219   -64.48149     0.02964    -0.44246     1.34190
  largest force 19.8 meV/Å
point 11
DAV:  16    -0.326753113804E+03   -0.70401E-06   -0.17904E-06  6112   0.305E-02
   1 F= -.32675311E+03 E0= -.32675311E+03  d E =-.117719E-18  mag=     1.0000
  in kB      -7.80372    -8.06796   -64.05432     0.08078    -0.43018     1.65807
  largest force 22.8 meV/Å
point 12
DAV:  11    -0.326753449475E+03   -0.16065E-07   -0.16267E-06  6632   0.258E-02
   1 F= -.32675345E+03 E0= -.32675345E+03  d E =-.561011E-17  mag=     1.0000
  in kB      -7.77846    -8.16398   -64.14369     0.07594    -0.34914     1.63365
  largest force 6.7 meV/Å
```

The last point's cell, positions and forces are:

```
  volume of cell :      487.85
      direct lattice vectors                 reciprocal lattice vectors
     4.750112661 -0.007376917 -0.343730879     0.212292885  0.006897198  0.024333686
    -0.232603377  7.477885142 -0.090262295     0.002629356  0.134213262  0.033455415
    -1.480708955 -3.433686454 13.891310769     0.005270126  0.001042751  0.072806952

 POSITION                                       TOTAL-FORCE (eV/Angst)
 -----------------------------------------------------------------------------------
      0.00548      1.99102     12.61872        -0.001208     -0.000691     -0.000278
      0.24944     -0.92258     10.75221        -0.001803     -0.000167      0.002369
      0.57163      1.43855      2.05104        -0.000439     -0.002451      0.000228
      0.52689      5.78549      1.73652         0.002337      0.001492      0.001051
      2.50991     -1.74867     11.72080        -0.002337     -0.001492     -0.001051
      2.46517      2.59827     11.40628         0.000439      0.002451     -0.000228
      0.62462      3.67094      3.74716         0.001456     -0.000025     -0.000568
      2.94848      2.37035      4.81090        -0.001658      0.000677     -0.005662
      2.18827      5.15985      5.45321        -0.002143     -0.001267     -0.002262
      3.22574     -2.02266      8.57137         0.002138      0.000239      0.000072
     -0.23369      3.85620      6.89974        -0.000140      0.001905      0.000096
      2.78736      4.95940      2.70511         0.001803      0.000167     -0.002369
      0.08832      1.66647      8.64642         0.001658     -0.000677      0.005662
     -0.39015     -3.16809     13.52224         0.002859      0.000407     -0.000613
      3.27049      0.18063      6.55758         0.000140     -0.001905     -0.000096
      3.42695      7.20492     -0.06492        -0.002859     -0.000407      0.000613
      0.98110      4.11121      9.66339        -0.000280     -0.000884      0.003794
     -0.55645     -0.35327     13.65942         0.002198      0.002801     -0.000499
      2.41218      0.36588      9.71016        -0.001456      0.000025      0.000568
      0.59282      1.47949      5.71027        -0.000758     -0.001208      0.000110
     -0.18894      6.05948      4.88595        -0.002138     -0.000239     -0.000072
      0.84853     -1.12303      8.00411         0.002143      0.001267      0.002262
      3.59325      4.39009     -0.20210        -0.002198     -0.002801      0.000499
      2.05570     -0.07439      3.79393         0.000280      0.000884     -0.003794
      3.03132      2.04580      0.83860         0.001208      0.000691      0.000278
      2.44398      2.55733      7.74704         0.000758      0.001208     -0.000110
      1.70366      2.22312      9.65481        -0.003076     -0.002589      0.005389
     -0.74035     -1.71684      6.94566         0.000000     -0.000000      0.000000
      1.33314      1.81370      3.80251         0.003076      0.002589     -0.005389
      1.73385     -1.47836      9.77707         0.003319     -0.001366     -0.000228
     -0.85666      2.02210      6.90052         0.000000     -0.000000      0.000000
      1.30296      5.51518      3.68025        -0.003319      0.001366      0.000228
      4.53920      1.66071     -0.16344        -0.000365     -0.000172     -0.005417
     -1.50240      2.37611     13.62075         0.000365      0.000172      0.005417
 -----------------------------------------------------------------------------------
    total drift:                                0.000000     -0.000000      0.000000
```

The levels, in eV, are:

```
on the mesh  k = 0.0000 0.0000 0.0000  spin 2  highest filled 1.6811  lowest empty 2.3404
on the mesh  k = 0.5000 0.3333 0.0000  spin 2  highest filled 1.6498  lowest empty 2.2446
```

The gap is 2.2446 − 1.6811 = 0.5635 eV.

The table follows the longest of each kind of bond that the unstrained crystal has, which are the contacts within 1.2 times an atom's nearest distance and under 1 Å longer than the sum of the covalent radii, or else under 1.1 times that sum, counting only a cation's distances to anions. Together, the steps are:

| strain (%) | stress (GPa) | energy (meV/atom) | volume (Å³/atom) | space group | gap on the mesh (eV) | cell's moment (μB) | largest atom's moment (μB) | longest Co–F (Å) | longest Mo–F (Å) |
| --- | --- | --- | --- | --- | --- | --- | --- | --- | --- |
| 0.00 | 0.023 | 0.00 | 12.910 | P-1 | 0.679 | 1.00 | 2.63 | 2.090 | 2.091 |
| 3.99 | 2.410 | 3.73 | 13.015 | P-1 | 0.693 | 1.00 | 2.63 | 2.126 | 2.095 |
| 8.15 | 5.089 | 15.65 | 13.144 | P-1 | 0.751 | 1.00 | 2.64 | 2.195 | 2.126 |
| 12.49 | 7.736 | 36.60 | 13.351 | P-1 | 0.894 | 1.00 | 2.64 | 2.352 | 2.156 |
| 17.11 | 5.678 | 60.85 | 14.349 | P-1 | 0.564 | 1.00 | 2.63 | 3.424 | 2.133 |

In the relaxed steps the other five stresses stay within 0.142 GPa of the unstrained cell's. The first step's rise in stress over its strain is 59.8 GPa, where the elastic tensor, calculated separately, gives 57.6 for a very small one. The work of a step is the mean of stress times volume at its two ends, times its logarithmic strain, summed over the components. Up to step 3 that comes to 36.5 meV per atom, against a rise in energy of 36.6.

The highest stress is 7.74 GPa, at step 3, so the peak lies at a strain between 8.2 and 17.1%. The curve doesn't bend steadily downwards before it, so the steps set no upper limit, and the strength is at least that. At step 4 the bond that has stretched most in proportion, which need not be the longest, is Co–F, from 2.09 Å at rest to 3.42.

### The shear on (0 0 −1) along [1 0 0]

In Cartesian axes the plane's normal is (0.00, -0.01, -1.00), and the side that it faces slides along (1.00, 0.01, 0.00). Each step adds a strain of 5.3% to the last cell.

Step 1:

```
the start, in the cell that it came from
   1 F= -.32882224E+03 E0= -.32882224E+03  d E =-.190410E-25  mag=     1.0000
point 1
DAV:  40    -0.328385377619E+03    0.11313E-05   -0.23260E-06  6620   0.423E-02
   1 F= -.32838538E+03 E0= -.32838538E+03  d E =-.170975E-42  mag=     1.0000
  in kB     -28.07008   -12.76472    16.66539     8.92880    -9.11424    58.71764
  largest force 957.7 meV/Å
point 2
DAV:  40    -0.328385375919E+03   -0.14958E-05   -0.36598E-06  6760   0.183E-02
   1 F= -.32838538E+03 E0= -.32838538E+03  d E =-.900632E-46  mag=     1.0000
  in kB     -28.07614   -12.74714    16.66329     8.92926    -9.09997    58.73803
  largest force 957.6 meV/Å
point 3
DAV:  42    -0.328547194829E+03   -0.13377E-05   -0.42967E-06  7440   0.334E-02
   1 F= -.32854719E+03 E0= -.32854719E+03  d E =-.901178E-23  mag=     1.0000
  in kB       9.40266    -5.93493   -12.74996    -2.68959     6.27067     8.72698
  largest force 739.7 meV/Å
point 4
DAV:  44    -0.328547194844E+03   -0.91106E-06   -0.42017E-07  5610   0.252E-02
   1 F= -.32854719E+03 E0= -.32854719E+03  d E =-.333377E-23  mag=     1.0000
  in kB       9.40450    -5.93870   -12.75722    -2.69181     6.26391     8.71920
  largest force 739.6 meV/Å
point 5
DAV:  37    -0.328659737842E+03    0.76536E-06   -0.53278E-06  8460   0.583E-02
   1 F= -.32865974E+03 E0= -.32865974E+03  d E =-.530811E-19  mag=     1.0000
  in kB      -8.19433    -9.55039    -9.94810     0.46373     0.67554    17.69339
  largest force 136.0 meV/Å
point 6
DAV:  38    -0.328663999636E+03    0.72767E-06   -0.96286E-06  9780   0.874E-02
   1 F= -.32866400E+03 E0= -.32866400E+03  d E =-.908262E-22  mag=     1.0000
  in kB     -11.08381   -10.25851    -6.46022    -0.33763    -1.43267    19.00747
  largest force 170.4 meV/Å
point 7
DAV:  31    -0.328680631995E+03   -0.81371E-06   -0.25939E-06  7100   0.479E-02
   1 F= -.32868063E+03 E0= -.32868063E+03  d E =-.517816E-18  mag=     1.0000
  in kB      -7.62603    -7.90435    -7.81438     0.47581     0.44172    17.91154
  largest force 66.4 meV/Å
point 8
DAV:  16    -0.328681519288E+03   -0.13926E-05   -0.30319E-06  7530   0.291E-02
   1 F= -.32868152E+03 E0= -.32868152E+03  d E =-.190789E-17  mag=     1.0000
  in kB      -8.11100    -8.73612    -8.42078     0.12610     0.27032    17.34194
  largest force 19.8 meV/Å
point 9
DAV:  11    -0.328681888603E+03   -0.13280E-05   -0.38840E-06  7410   0.358E-02
   1 F= -.32868189E+03 E0= -.32868189E+03  d E =-.218495E-18  mag=     1.0000
  in kB      -8.67933    -9.04332    -8.42063     0.17354     0.16795    17.70413
  largest force 8.6 meV/Å
```

The last point's cell, positions and forces are:

```
  volume of cell :      443.50
      direct lattice vectors                 reciprocal lattice vectors
     4.969689008  0.022926301 -0.004514933     0.201213739  0.005585386  0.021652954
    -0.196463231  7.493957615 -0.107400694    -0.000582784  0.133982545  0.038863883
    -1.190387369 -3.473778178 11.957937967     0.000070738  0.001205478  0.083983691

 POSITION                                       TOTAL-FORCE (eV/Angst)
 -----------------------------------------------------------------------------------
      0.63944      2.06176     10.46429         0.000510      0.001273      0.004450
      0.25872     -0.78674      9.65082        -0.000066     -0.000211     -0.000738
      0.33117      0.99237      2.27121         0.000663     -0.000327     -0.001723
      0.94956      5.67686      1.24398         0.000277     -0.000467     -0.000222
      2.63328     -1.63375     10.60204        -0.000277      0.000467      0.000222
      3.25167      3.05074      9.57481        -0.000663      0.000327      0.001723
      1.11025      3.56669      3.15897        -0.000443     -0.000245     -0.005465
      3.48989      2.40295      4.11758        -0.001233      0.000991     -0.003134
      2.60459      5.07470      4.89623        -0.000541     -0.000281     -0.001224
      3.41422     -1.94073      7.77654         0.000948      0.003124      0.000170
     -0.04779      3.83767      6.01169        -0.002198     -0.001281      0.001047
      3.32412      4.82984      2.19520         0.000066      0.000211      0.000738
      0.09294      1.64015      7.72844         0.001233     -0.000991      0.003134
     -0.10791     -3.06230     11.61906        -0.000897     -0.001023     -0.000435
      3.63063      0.20544      5.83433         0.002198      0.001281     -0.001047
      3.69075      7.10540      0.22696         0.000897      0.001023      0.000435
      1.01086      4.27049      8.61745        -0.000162     -0.000490     -0.002279
      0.73320      2.98188      0.47573        -0.004185     -0.001745     -0.000946
      2.47259      0.47641      8.68705         0.000443      0.000245      0.005465
      0.93150      1.43403      5.02052        -0.001661      0.001551      0.001126
      0.16861      5.98383      4.06948        -0.000948     -0.003124     -0.000170
      0.97825     -1.03159      6.94979         0.000541      0.000281      0.001224
      2.84964      1.06122     11.37030         0.004185      0.001745      0.000946
      2.57198     -0.22738      3.22857         0.000162      0.000490      0.002279
      2.94339      1.98134      1.38173        -0.000510     -0.001273     -0.004450
      2.65133      2.60908      6.82550         0.001661     -0.001551     -0.001126
      1.67972      2.34624      8.61599         0.000279     -0.002192      0.002744
     -0.59519     -1.73689      5.97897        -0.000000      0.000000      0.000000
      1.90312      1.69686      3.23004        -0.000279      0.002192     -0.002744
      1.79060     -1.35403      8.73922         0.000422      0.002337      0.000091
     -0.69343      2.01009      5.92527        -0.000000      0.000000     -0.000000
      1.79224      5.39713      3.10680        -0.000422     -0.002337     -0.000091
      4.57381      1.55424      0.50276         0.004021      0.002076      0.007338
     -0.99097      2.48886     11.34327        -0.004021     -0.002076     -0.007338
 -----------------------------------------------------------------------------------
    total drift:                                0.000000      0.000000     -0.000000
```

The levels, in eV, are:

```
on the mesh  k = 0.0000 0.0000 0.5000  spin 1  highest filled 2.3546  lowest empty 3.8044
on the mesh  k = 0.5000 0.0000 0.5000  spin 2  highest filled 2.1387  lowest empty 3.0644
```

The gap is 3.0644 − 2.3546 = 0.7098 eV.

Step 2:

```
the start, in the cell that it came from
   1 F= -.32868183E+03 E0= -.32868183E+03  d E =-.107112E-24  mag=     1.0000
point 1
DAV:  36    -0.328019803295E+03   -0.13886E-05   -0.30424E-06  7200   0.225E-02
   1 F= -.32801980E+03 E0= -.32801980E+03  d E =-.334527E-32  mag=     1.0000
  in kB     -31.12103   -10.82056    17.52085     9.72751    -8.81233    71.05538
  largest force 950.9 meV/Å
point 2
DAV:  36    -0.328242489627E+03    0.29682E-06   -0.21913E-06  6496   0.415E-02
   1 F= -.32824249E+03 E0= -.32824249E+03  d E =-.380157E-72  mag=     1.0000
  in kB       5.38420    -7.50382   -11.03426    -0.63941     4.24660    25.68468
  largest force 638.0 meV/Å
point 3
DAV:  33    -0.328299761286E+03   -0.85355E-06   -0.85520E-07  6112   0.184E-02
   1 F= -.32829976E+03 E0= -.32829976E+03  d E =-.155472E-16  mag=     1.0000
  in kB      -9.48477    -9.59329    -9.33287    -0.84424     0.10228    30.21483
  largest force 224.0 meV/Å
point 4
DAV:  36    -0.328312010580E+03   -0.16337E-05   -0.60346E-06  8120   0.596E-02
   1 F= -.32831201E+03 E0= -.32831201E+03  d E =-.547090E-17  mag=     1.0000
  in kB     -12.37666    -9.86612    -9.96783     0.98433    -0.43371    32.78115
  largest force 118.5 meV/Å
point 5
DAV:  30    -0.328314587742E+03   -0.94139E-06   -0.42980E-06  7664   0.677E-02
   1 F= -.32831459E+03 E0= -.32831459E+03  d E =-.714197E-19  mag=     1.0000
  in kB      -7.16292    -7.44459    -8.02744     0.82314     0.76312    31.94652
  largest force 135.8 meV/Å
point 6
DAV:  19    -0.328318779134E+03   -0.13177E-05   -0.15600E-06  6384   0.258E-02
   1 F= -.32831878E+03 E0= -.32831878E+03  d E =-.347722E-19  mag=     1.0000
  in kB      -7.73401    -9.00801    -7.68900     0.18206     0.30069    30.79597
  largest force 48.0 meV/Å
point 7
DAV:  29    -0.328318335370E+03   -0.12399E-05   -0.43095E-06  6712   0.392E-02
   1 F= -.32831834E+03 E0= -.32831834E+03  d E =-.200348E-16  mag=     1.0000
  in kB      -9.17693    -9.53637    -8.82210     0.07927     0.34280    30.70808
  largest force 90.1 meV/Å
point 8
DAV:  28    -0.328320191336E+03   -0.11624E-05   -0.40490E-06  6680   0.258E-02
   1 F= -.32832019E+03 E0= -.32832019E+03  d E =-.836179E-19  mag=     1.0000
  in kB      -8.41376    -8.59622    -8.29408     0.40319     0.35290    31.32745
  largest force 13.4 meV/Å
point 9
DAV:  10    -0.328320551587E+03   -0.12538E-05   -0.64887E-06  9512   0.381E-02
   1 F= -.32832055E+03 E0= -.32832055E+03  d E =-.110285E-18  mag=     1.0000
  in kB      -8.40072    -9.00471    -8.29803     0.28231     0.31099    30.93797
  largest force 19.3 meV/Å
```

The last point's cell, positions and forces are:

```
  volume of cell :      446.76
      direct lattice vectors                 reciprocal lattice vectors
     4.945914433  0.041730922 -0.004641892     0.202174738  0.005027792  0.032048824
    -0.165001794  7.502400696 -0.136083530    -0.001093850  0.133972790  0.038932248
    -1.830773800 -3.532131077 12.103253337     0.000065240  0.001508258  0.083072442

 POSITION                                       TOTAL-FORCE (eV/Angst)
 -----------------------------------------------------------------------------------
      0.16875      2.11418     10.54686        -0.001042     -0.001806      0.000000
     -0.14763     -0.76621      9.70930         0.002744     -0.001153     -0.003694
      0.09383      0.89661      2.35166         0.002406      0.005110     -0.001264
      0.83561      5.66198      1.23551        -0.003613      0.005089     -0.001941
      2.11453     -1.64998     10.72702         0.003613     -0.005089      0.001941
      2.85630      3.11539      9.61087        -0.002406     -0.005110      0.001264
      0.87134      3.52096      3.19579         0.001308      0.003241     -0.002740
      3.21450      2.39489      4.15648        -0.003941      0.004661     -0.000202
      2.31182      5.03145      4.95669         0.002140     -0.002209     -0.000584
      3.02794     -1.91592      7.85657        -0.000125     -0.000689     -0.001635
     -0.35407      3.81291      6.08545         0.000102     -0.000647      0.000682
      3.09777      4.77821      2.25322        -0.002744      0.001153      0.003694
     -0.26436      1.61711      7.80605         0.003941     -0.004661      0.000202
     -0.73879     -3.07650     11.87338        -0.001789     -0.004583     -0.002638
      3.30421      0.19909      5.87708        -0.000102      0.000647     -0.000682
      3.68893      7.08850      0.08915         0.001789      0.004583      0.002638
      0.63666      4.29395      8.65532         0.000731     -0.003618     -0.004947
      0.58601      2.94997      0.59596        -0.004832     -0.003177     -0.006536
      2.07880      0.49104      8.76674        -0.001308     -0.003241      0.002740
      0.63400      1.42182      5.07618        -0.002740     -0.000440      0.003515
     -0.07780      5.92792      4.10596         0.000125      0.000689      0.001635
      0.63832     -1.01945      7.00584        -0.002140      0.002209      0.000584
      2.36412      1.06203     11.36657         0.004832      0.003177      0.006536
      2.31348     -0.28195      3.30721        -0.000731      0.003618      0.004947
      2.78139      1.89783      1.41566         0.001042      0.001806     -0.000000
      2.31614      2.59018      6.88635         0.002740      0.000440     -0.003515
      1.29815      2.36750      8.67896         0.003223     -0.018956      0.002057
     -0.91539     -1.76607      6.05163         0.000000      0.000000     -0.000000
      1.65198      1.64450      3.28357        -0.003223      0.018956     -0.002057
      1.39409     -1.34038      8.81789        -0.003108     -0.004054      0.003629
     -0.99789      1.98513      5.98358         0.000000     -0.000000     -0.000000
      1.55605      5.35238      3.14464         0.003108      0.004054     -0.003629
      4.43369      1.52119      0.55540         0.006320      0.007013     -0.006307
     -1.48356      2.49081     11.40713        -0.006320     -0.007013      0.006307
 -----------------------------------------------------------------------------------
    total drift:                                0.000000      0.000000      0.000000
```

The levels, in eV, are:

```
on the mesh  k = 0.0000 0.3333 0.5000  spin 1  highest filled 2.2873  lowest empty 3.7150
on the mesh  k = 0.5000 0.0000 0.5000  spin 2  highest filled 2.0624  lowest empty 3.0566
```

The gap is 3.0566 − 2.2873 = 0.7693 eV.

Step 3:

```
the start, in the cell that it came from
   1 F= -.32832055E+03 E0= -.32832055E+03  d E =-.501065E-22  mag=     1.0000
point 1
DAV:  34    -0.327494634426E+03    0.11527E-05   -0.33821E-06  7776   0.639E-02
   1 F= -.32749463E+03 E0= -.32749463E+03  d E =-.154973E-27  mag=     1.0000
  in kB     -31.71305    -9.00490    15.03625    10.60914    -7.27268    79.08495
  largest force 932.8 meV/Å
point 2
DAV:  30    -0.327730257809E+03   -0.45246E-06   -0.78737E-07  6200   0.187E-02
   1 F= -.32773026E+03 E0= -.32773026E+03  d E =-.276300E-29  mag=     1.0000
  in kB       3.02054    -9.25705    -8.76926     0.07808     2.47277    37.57295
  largest force 449.6 meV/Å
point 3
DAV:  34    -0.327759879294E+03   -0.13311E-05   -0.33146E-06  7936   0.637E-02
   1 F= -.32775988E+03 E0= -.32775988E+03  d E =-.301468E-49  mag=     1.0000
  in kB      -8.71729    -9.92628    -8.26635    -0.33478    -0.09088    41.88274
  largest force 183.4 meV/Å
point 4
DAV:  24    -0.327770553495E+03   -0.81478E-06   -0.22225E-06  6656   0.188E-02
   1 F= -.32777055E+03 E0= -.32777055E+03  d E =-.291508E-50  mag=     1.0000
  in kB     -11.03618    -8.89586    -9.18323     0.74832     0.15404    43.71687
  largest force 88.2 meV/Å
point 5
DAV:  23    -0.327771187524E+03   -0.15209E-05   -0.47092E-06  7464   0.317E-02
   1 F= -.32777119E+03 E0= -.32777119E+03  d E =-.176918E-50  mag=     1.0000
  in kB      -7.03474    -7.65615    -8.35289     0.74745     1.07709    42.36851
  largest force 104.8 meV/Å
point 6
DAV:  14    -0.327772735307E+03   -0.15000E-05   -0.52146E-06  7952   0.325E-02
   1 F= -.32777274E+03 E0= -.32777274E+03  d E =-.179453E-48  mag=     1.0000
  in kB      -7.91706    -9.51833    -8.04388     0.54191     0.31881    41.90536
  largest force 44.2 meV/Å
point 7
DAV:  15    -0.327772665256E+03   -0.11998E-05   -0.28492E-06  7584   0.256E-02
   1 F= -.32777267E+03 E0= -.32777267E+03  d E =-.218994E-48  mag=     1.0000
  in kB      -8.87869    -8.75272    -8.36039     0.16985     0.49975    42.31668
  largest force 64.6 meV/Å
point 8
DAV:  12    -0.327773341255E+03   -0.93998E-06   -0.33699E-06  8344   0.254E-02
   1 F= -.32777334E+03 E0= -.32777334E+03  d E =-.689639E-50  mag=     1.0000
  in kB      -8.48076    -8.53435    -8.54156     0.48066     0.62474    42.36145
  largest force 14.5 meV/Å
point 9
DAV:  14    -0.327769244311E+03   -0.15581E-05   -0.36622E-06  8136   0.289E-02
   1 F= -.32776924E+03 E0= -.32776924E+03  d E =-.481758E-52  mag=     1.0000
  in kB      -7.78316    -8.83116    -8.57363     0.88906     0.66684    42.07136
  largest force 120.9 meV/Å
point 10
DAV:  30    -0.327773339704E+03   -0.15218E-05   -0.26022E-06  6984   0.371E-02
   1 F= -.32777334E+03 E0= -.32777334E+03  d E =-.653169E-50  mag=     1.0000
  in kB      -8.47053    -8.48952    -8.55904     0.49910     0.70369    42.40254
  largest force 13.4 meV/Å
```

The last point's cell, positions and forces are:

```
  volume of cell :      450.29
      direct lattice vectors                 reciprocal lattice vectors
     4.941813000  0.079068400 -0.004958400     0.202340279  0.003573207  0.042422276
    -0.104384300  7.493784700 -0.133319000    -0.002106976  0.134098772  0.038458572
    -2.499743100 -3.544311500 12.221486400     0.000059108  0.001464276  0.082259847

 POSITION                                       TOTAL-FORCE (eV/Angst)
 -----------------------------------------------------------------------------------
     -0.33095      2.13895     10.66639        -0.009504      0.001902      0.004320
     -0.56009     -0.71075      9.70991         0.003331     -0.003294     -0.001645
     -0.11309      0.83792      2.40532         0.001070     -0.001836     -0.001429
      0.75884      5.66047      1.25522         0.000941     -0.000191      0.001607
      1.57884     -1.63193     10.82799        -0.000941      0.000191     -0.001607
      2.45078      3.19062      9.67788        -0.001070      0.001836      0.001429
      0.63642      3.51513      3.26941         0.001431      0.001344      0.000432
      2.95437      2.40733      4.19795         0.004945      0.003127      0.005281
      2.04075      5.02474      5.04600        -0.000829     -0.001239     -0.002922
      2.64684     -1.88390      7.92231        -0.002047      0.002013      0.000966
     -0.64483      3.79680      6.15301        -0.000390      0.004511      0.001717
      2.89777      4.73929      2.37330        -0.003331      0.003294      0.001645
     -0.61669      1.62121      7.88526        -0.004945     -0.003127     -0.005281
     -1.40814     -3.06005     12.07563        -0.004213      0.003709      0.003018
      2.98252      0.23174      5.93019         0.000390     -0.004511     -0.001717
      3.74582      7.08859      0.00758         0.004213     -0.003709     -0.003018
      0.27713      4.31784      8.69669        -0.000168     -0.000478      0.001279
      0.44406      2.93159      0.72124        -0.000976      0.004936      0.002433
      1.70127      0.51341      8.81380        -0.001431     -0.001344     -0.000432
      0.33706      1.41519      5.14267         0.009015     -0.001228     -0.008875
     -0.30916      5.91244      4.16089         0.002047     -0.002013     -0.000966
      0.29694     -0.99620      7.03721         0.000829      0.001239      0.002922
      1.89362      1.09695     11.36197         0.000976     -0.004936     -0.002433
      2.06056     -0.28930      3.38652         0.000168      0.000478     -0.001279
      2.66863      1.88959      1.41682         0.009504     -0.001902     -0.004320
      2.00062      2.61336      6.94054        -0.009015      0.001228      0.008875
      0.93989      2.39000      8.73025         0.003759      0.001637     -0.006612
     -1.24987     -1.77216      6.11074         0.000000      0.000000      0.000000
      1.39780      1.63854      3.35295        -0.003759     -0.001637      0.006612
      0.99749     -1.31431      8.86984         0.000050     -0.001968     -0.001774
     -1.30206      1.97474      6.04408        -0.000000      0.000000      0.000000
      1.34019      5.34285      3.21337        -0.000050      0.001968      0.001774
      4.32800      1.51785      0.58251        -0.011450     -0.000172      0.006859
     -1.99031      2.51069     11.50070         0.011450      0.000172     -0.006859
 -----------------------------------------------------------------------------------
    total drift:                                0.000000     -0.000000      0.000000
```

The levels, in eV, are:

```
on the mesh  k = 0.0000 0.3333 0.5000  spin 1  highest filled 2.2118  lowest empty 3.6453
on the mesh  k = 0.5000 0.0000 0.0000  spin 2  highest filled 1.9564  lowest empty 3.0618
```

The gap is 3.0618 − 2.2118 = 0.8500 eV.

Step 4:

```
the start, in the cell that it came from
   1 F= -.32777324E+03 E0= -.32777324E+03  d E =-.193076E-84  mag=     1.0000
point 1
DAV:  32    -0.326802635792E+03   -0.50507E-06   -0.12165E-05 10072   0.889E-02
   1 F= -.32680264E+03 E0= -.32680264E+03  d E =-.197797E-59  mag=     1.0000
  in kB     -31.00400    -6.86070    12.10664    11.81333    -5.12512    86.23709
  largest force 897.0 meV/Å
point 2
DAV:  29    -0.327099262077E+03   -0.16984E-05   -0.16802E-06  6336   0.217E-02
   1 F= -.32709926E+03 E0= -.32709926E+03  d E =-.903540E-30  mag=     1.0000
  in kB       3.17456    -7.82259    -5.29253    -0.56676     2.16238    43.47381
  largest force 495.5 meV/Å
point 3
DAV:  35    -0.327181859833E+03   -0.85407E-06   -0.17812E-06  6576   0.354E-02
   1 F= -.32718186E+03 E0= -.32718186E+03  d E =-.923801E-29  mag=     1.0000
  in kB      -4.94968   -11.11529   -11.56671    -1.60056     0.62810    34.23800
  largest force 329.6 meV/Å
point 4
DAV:  23    -0.327252905996E+03    0.15695E-05   -0.80421E-07  6160   0.215E-02
   1 F= -.32725291E+03 E0= -.32725291E+03  d E =-.104414E-27  mag=     1.0000
  in kB     -11.91882   -10.20657   -12.59624    -0.44437     0.37473    30.72376
  largest force 404.0 meV/Å
point 5
DAV:  49    -0.327324626868E+03   -0.25641E-06   -0.61927E-07  5848   0.131E-02
   1 F= -.32732463E+03 E0= -.32732463E+03  d E =-.102780E-14  mag=     1.0000
  in kB     -13.82287    -9.87512   -12.37638     0.62496    -0.42030    26.56539
  largest force 316.7 meV/Å
point 6
DAV:  22    -0.327397740214E+03    0.14965E-05   -0.92827E-07  6448   0.182E-02
   1 F= -.32739774E+03 E0= -.32739774E+03  d E =-.343554E-74  mag=     1.0000
  in kB      -8.16708    -7.31934    -8.51965     1.04128    -0.18819    21.09927
  largest force 128.5 meV/Å
point 7
DAV:  49    -0.327456361589E+03    0.33608E-07   -0.38066E-06  7952   0.589E-02
   1 F= -.32745636E+03 E0= -.32745636E+03  d E =-.362195E-66  mag=     1.0000
  in kB     -13.14525    -9.80137   -11.78262     1.94639    -0.30744    16.56340
  largest force 316.9 meV/Å
point 8
DAV:  28    -0.327508448107E+03   -0.11279E-05   -0.37622E-06  8096   0.143E-02
   1 F= -.32750845E+03 E0= -.32750845E+03  d E =-.136788E-61  mag=     1.0000
  in kB     -13.09194   -11.02627    -9.63492     0.99889    -0.43078    10.62500
  largest force 278.3 meV/Å
point 9
DAV:  42    -0.327536322793E+03   -0.11391E-05   -0.53579E-06  8368   0.388E-02
   1 F= -.32753632E+03 E0= -.32753632E+03  d E =-.272752E-63  mag=     1.0000
  in kB      -6.43976    -7.84541    -5.71670     0.80011     0.86700     8.53228
  largest force 283.8 meV/Å
point 10
DAV:  79    -0.327536310026E+03   -0.16506E-05   -0.31083E-06  7376   0.389E-02
   1 F= -.32753631E+03 E0= -.32753631E+03  d E =-.156376E-63  mag=     1.0000
  in kB      -6.44040    -7.81628    -5.69445     0.80025     0.88947     8.55651
  largest force 283.8 meV/Å
point 11
DAV:  32    -0.327576841203E+03   -0.53641E-06   -0.36728E-06  6832   0.213E-02
   1 F= -.32757684E+03 E0= -.32757684E+03  d E =-.467258E-82  mag=     1.0000
  in kB     -12.79745   -10.48942    -8.15527     1.21075     0.09288     1.95444
  largest force 133.2 meV/Å
point 12
DAV:  37    -0.327576636321E+03    0.22927E-07   -0.22998E-06  7488   0.193E-02
   1 F= -.32757664E+03 E0= -.32757664E+03  d E =-.142430E-23  mag=     1.0000
  in kB     -12.76282   -10.42172    -8.19183     1.24340     0.35790     2.02282
  largest force 130.5 meV/Å
point 13
DAV:  52    -0.327577010835E+03   -0.49493E-06   -0.76634E-06  9096   0.198E-02
   1 F= -.32757701E+03 E0= -.32757701E+03  d E =-.147049E-77  mag=     1.0000
  in kB     -12.78402   -10.47239    -8.13863     1.23618     0.18785     1.98195
  largest force 132.0 meV/Å
point 14
DAV:  56    -0.327577004446E+03   -0.86708E-06   -0.72730E-06  8890   0.840E-02
   1 F= -.32757700E+03 E0= -.32757700E+03  d E =-.132482E-10  mag=     1.0000
  in kB     -12.79145   -10.43458    -8.10081     1.24306     0.19562     1.98767
  largest force 132.1 meV/Å
point 15
DAV:  34    -0.327589485507E+03   -0.12360E-05   -0.72477E-07  5710   0.206E-02
   1 F= -.32758949E+03 E0= -.32758949E+03  d E =-.153794E-12  mag=     1.0000
  in kB      -9.34633    -8.91955    -8.99241     0.56300     0.46119    -1.46398
  largest force 78.8 meV/Å
point 16
DAV:  31    -0.327595788408E+03   -0.69375E-06   -0.32212E-06  7260   0.183E-02
   1 F= -.32759579E+03 E0= -.32759579E+03  d E =-.129783E-19  mag=     1.0000
  in kB      -7.43986    -8.46453    -8.00737    -0.18240     0.20939    -2.66039
  largest force 61.4 meV/Å
point 17
DAV:  14    -0.327596537438E+03   -0.87427E-06   -0.31817E-06  7410   0.280E-02
   1 F= -.32759654E+03 E0= -.32759654E+03  d E =-.614708E-18  mag=     1.0000
  in kB      -7.95666    -8.32298    -7.73260    -0.24684     0.19661    -1.79084
  largest force 27.4 meV/Å
point 18
DAV:   8    -0.327596714109E+03    0.31287E-06   -0.10085E-05 12050   0.539E-02
   1 F= -.32759671E+03 E0= -.32759671E+03  d E =-.533611E-17  mag=     1.0000
  in kB      -8.52588    -8.53109    -7.90477     0.12834     0.08628    -1.81380
  largest force 21.6 meV/Å
point 19
DAV:  10    -0.327596684310E+03   -0.68746E-06   -0.53688E-06  8910   0.255E-02
   1 F= -.32759668E+03 E0= -.32759668E+03  d E =-.916041E-17  mag=     1.0000
  in kB      -8.28083    -8.46622    -8.01311    -0.03911     0.18936    -1.83100
  largest force 7.9 meV/Å
```

The last point's cell, positions and forces are:

```
  volume of cell :      466.55
      direct lattice vectors                 reciprocal lattice vectors
     5.042258666  0.121301921 -0.005151029     0.198334417  0.001778716  0.052260258
    -0.040952589  7.472486100 -0.098911148    -0.003192956  0.134297003  0.037035776
    -3.243693723 -3.504874556 12.429526860     0.000056785  0.001069440  0.080769965

 POSITION                                       TOTAL-FORCE (eV/Angst)
 -----------------------------------------------------------------------------------
     -1.18420      1.75021     12.14713        -0.003650      0.000964      0.000146
     -0.65253     -0.71016      9.79422        -0.000187     -0.005384      0.000740
     -0.57454      1.16315      2.27940        -0.006184      0.000166     -0.001506
     -0.01880      5.64791      1.57407        -0.003295     -0.000282     -0.000494
      1.77642     -1.55900     10.75139         0.003295      0.000282      0.000494
      2.33215      2.92576     10.04606         0.006184     -0.000166      0.001506
      0.16511      3.64196      3.56404        -0.001395      0.004609     -0.000905
      2.52536      2.34330      4.35695        -0.001538      0.001624      0.004937
      1.76730      5.18229      5.17745        -0.000701      0.002274     -0.002920
      2.50081     -1.96437      8.00442        -0.001386     -0.000024     -0.001580
     -0.95514      3.79248      6.19234         0.000943      0.003163     -0.000286
      2.41014      4.79907      2.53124         0.000187      0.005384     -0.000740
     -0.76775      1.74561      7.96851         0.001538     -0.001624     -0.004937
      1.14785      0.24666      0.28478        -0.001073      0.001013      0.002793
      2.71275      0.29643      6.13312        -0.000943     -0.003163      0.000286
      0.60976      3.84226     12.04068         0.001073     -0.001013     -0.002793
      0.24127      4.22732      8.89850         0.000164     -0.005833      0.000275
      0.64105      3.01431      0.95372        -0.001411     -0.004353     -0.000150
      1.59250      0.44695      8.76143         0.001395     -0.004609      0.000905
     -0.02685      1.35759      5.28569         0.002385      0.002238     -0.007192
     -0.74320      6.05328      4.32104         0.001386      0.000024      0.001580
     -0.00968     -1.09338      7.14802         0.000701     -0.002274      0.002920
      1.11657      1.07461     11.37174         0.001411      0.004353      0.000150
      1.51634     -0.13840      3.42697        -0.000164      0.005833     -0.000275
      2.94181      2.33870      0.17833         0.003650     -0.000964     -0.000146
      1.78446      2.73133      7.03978        -0.002385     -0.002238      0.007192
      0.91724      2.30740      8.82268         0.004185     -0.005356     -0.000881
     -1.62185     -1.75244      6.21476        -0.000000      0.000000      0.000000
      0.84037      1.78151      3.50278        -0.004185      0.005356      0.000881
      0.85394     -1.37066      8.92585        -0.000943     -0.003828     -0.002313
     -1.64232      1.98381      6.16531         0.000000      0.000000      0.000000
      0.90367      5.45958      3.39961         0.000943      0.003828      0.002313
      4.66222      1.71578      0.31378        -0.002490      0.001402      0.001322
     -2.90461      2.37314     12.01169         0.002490     -0.001402     -0.001322
 -----------------------------------------------------------------------------------
    total drift:                                0.000000      0.000000     -0.000000
```

The levels, in eV, are:

```
on the mesh  k = 0.0000 0.0000 0.5000  spin 1  highest filled 1.9101  lowest empty 3.3167
on the mesh  k = 0.5000 0.3333 0.5000  spin 2  highest filled 1.7447  lowest empty 2.7934
```

The gap is 2.7934 − 1.9101 = 0.8833 eV.

The table follows the longest of each kind of bond that the unstrained crystal has, which are the contacts within 1.2 times an atom's nearest distance and under 1 Å longer than the sum of the covalent radii, or else under 1.1 times that sum, counting only a cation's distances to anions. Together, the steps are:

| strain (%) | stress (GPa) | energy (meV/atom) | volume (Å³/atom) | space group | gap on the mesh (eV) | cell's moment (μB) | largest atom's moment (μB) | longest Co–F (Å) | longest Mo–F (Å) |
| --- | --- | --- | --- | --- | --- | --- | --- | --- | --- |
| 0.00 | 0.026 | 0.00 | 12.910 | P-1 | 0.679 | 1.00 | 2.63 | 2.090 | 2.091 |
| 5.33 | 1.771 | 4.13 | 13.044 | P-1 | 0.710 | 1.00 | 2.62 | 2.140 | 2.067 |
| 10.67 | 3.094 | 14.76 | 13.140 | P-1 | 0.769 | 1.00 | 2.62 | 2.197 | 2.064 |
| 16.11 | 4.241 | 30.85 | 13.244 | P-1 | 0.850 | 1.00 | 2.62 | 2.330 | 2.087 |
| 22.05 | -0.183 | 36.05 | 13.722 | P-1 | 0.883 | 1.00 | 2.63 | 3.972 | 2.084 |

In the relaxed steps the other five stresses stay within 0.030 GPa of the unstrained cell's. The first step's rise in stress over its strain is 32.7 GPa, where the elastic tensor, calculated separately, gives 38.8 for a very small one. The work of a step is the mean of stress times volume at its two ends, times its logarithmic strain, summed over the components. Up to step 3 that comes to 30.5 meV per atom, against a rise in energy of 30.9.

The highest stress is 4.24 GPa, at step 3, so the peak lies at a strain between 10.7 and 22.1%. If the curve bends downwards, no step rises by more than the one before it, so the peak is at most 2 × 4.241 − 3.094 = 5.39 GPa. The strength is then 4.24 to 5.39 GPa. At step 4 the bond that has stretched most in proportion, which need not be the longest, is Co–F, from 2.09 Å at rest to 3.97.

### All the loads

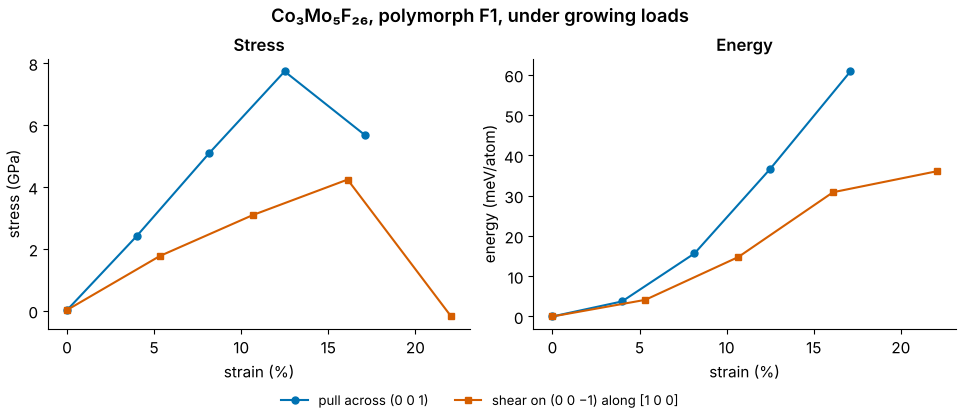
The stress (left) and the energy (right) of polymorph F1 along each load, with the other strains and the atoms relaxed at every step. A curve's peak, which lies near its highest point, is its ideal strength.

Fresh starts in a first set of strained cells, which isn't listed, settled in more than one electronic state. The unstrained cell's is what its own start gave, and need not be the lowest. These strengths are for a perfect crystal at 0 K, with its symmetry kept, and along these loads alone. The weakest direction may be another, and vibrations and flaws would lower them all. Their ranges come from the steps' size alone, and leave out the k-mesh and the functional's error.
